# Simulated properties of CoSn4S2N2O12, polymorph S6 (part 2 of 3)

The nominal charges in CoSn4S2N2O12 are Co +2, Sn +4, S +6, N -3 and O -2. A structure search gave the polymorphs and their orderings their names. “The learned potential” is the interatomic potential of that search. PET-MAD and PET-OMat are open learned potentials, and are named wherever they're used. Our DFT code, like VASP, is a plane-wave DFT code. These logs supplement a report on the compound, whose other calculations supply the inputs that aren't derived here.

## Valence photoemission of CoSn4S2N2O12, polymorph S6

An X-ray ejects a valence electron from close to a nucleus, where its orbital is much as in the free atom. So the spectrum is the density of filled states, with each element's s, p, d and f parts weighted by that atomic shell's cross-section: I(E) = Σ (σ/s) × D(E), with s the share that is explained below. The weights fall at different rates as the photons harden, so two photon energies tell the orbitals apart.

The states are from r²SCAN+U, at a cutoff of 500 eV, on the structure that r²SCAN+rVV10 relaxed, and are repeated in LAK, a meta-GGA of another design, for an error bar. Their energies are Kohn–Sham levels, which put localised bands at too small a binding energy. Spin–orbit splitting, satellites, lifetimes and the angle of emission are left out. Spectra are broadened to 0.6 eV at half height.

A cross-section is for a whole electron, while D(E) counts only the part of each state that lies inside the atoms' spheres. So each cross-section is divided by the share of the free atom's orbital that lies inside the same sphere. That is rough where the share is small, as for a cation's empty outer shells.

Nothing bound by more than 34 eV is shown.

Polymorph S6 has the space group P1 and 42 atoms in its cell.

Spins in S6 are collinear and opposed, the lowest order found in this cell; in CoSO4 are parallel (ferromagnetic), as relaxed, which need not be the lowest order. The atoms of S6 stay where they were relaxed with parallel spins, and ± leaves out relaxing them again. U − J is 2.4 eV on Co (set by HSE06's moment), in r²SCAN and LAK alike. The orbitals' filling isn't controlled, so a shell that can be filled in several ways need not be in the lowest, or in the same one in every run.

For reference, SnO2, CoSO4, N2 and S are relaxed in the same way and put through the same calculation. They made up the lowest mixture of competing phases at 0 K in the learned potential of the structure search. DFT may favour another mixture, so a sample that split could hold other phases, with other spectra.

The cross-sections are calculated for free atoms in their ground configurations, in the Hartree–Fock–Slater model, without relativity. For each electron of a shell l they are σ = (4π²αω/3)[l R(l − 1)² + (l + 1) R(l + 1)²]/(2l + 1), with R the radial dipole integral to the continuum. Each orbital is given the cross-section of the element's outermost shell of that kind. Where the filled s or p shell beneath is in the valence too, states within 6 eV of that deep band's peak are given the deep shell's cross-section instead. A d or f part with no such shell in the valence is mostly the neighbours' tails, and gets no weight.

| Shell | Level in the free atom (eV) | Barns per electron at 1.5 keV | Barns per electron at 6 keV | Radius set for the sphere (Å) | Share inside it |
| --- | --- | --- | --- | --- | --- |
| N 2s | -23.1 | 576 | 10.3 | 0.85 | 0.757 |
| N 2p | -11.5 | 28.1 | 0.124 | 0.85 | 0.681 |
| O 2s | -29.2 | 934 | 18.3 | 0.85 | 0.85 |
| O 2p | -14.2 | 63.5 | 0.31 | 0.85 | 0.778 |
| S 3s | -20.8 | 975 | 33.4 | 1.1 | 0.783 |
| S 3p | -10.3 | 255 | 2.46 | 1.1 | 0.62 |
| Co 3d | -14.2 | 506 | 2.09 | 1.26 | 0.975 |
| Sn 5s | -12.5 | 621 | 42.6 | 1.39 | 0.665 |
| Sn 5p | -6.0 | 393 | 17.3 | 1.39 | 0.398 |
| Sn 4d | -34.4 | 3640 | 48 | 1.39 | 0.995 |
| Co 4s | -7.7 | 350 | 17.8 | 1.26 | 0.376 |
| Co 4p | -3.7 | 93.3 | 1.74 | 1.26 | 0.116 |

### CoSn4S2N2O12, polymorph S6

In r²SCAN+U, on a 6×5×2 mesh, the highest filled level is at 3.1363 eV. The settings and the last cycles are below, and then, as a sample of VASP's projections, those of the highest filled band of spin up at the first k-point. The atoms are 4 N, 24 O, 4 S, 2 Co, 8 Sn, in that order.

```
ENCUT = 500
ISMEAR = 0
SIGMA = 0.03
ISPIN = 2
LDAU = True
LDAUL = -1 -1 -1 2 -1
LDAUU = 0.0 0.0 0.0 2.4 0.0
METAGGA = R2SCAN
LORBIT = 1
RWIGS = 0.85 0.85 1.1 1.26 1.39

       N       E                     dE             d eps       ncg     rms          rms(c)
DAV:  27    -0.494817667607E+03    0.75573E-04   -0.10089E-03 37936   0.431E-01    0.506E-01
DAV:  28    -0.494817643988E+03    0.23620E-04   -0.37643E-04 29632   0.258E-01
   1 F= -.49481764E+03 E0= -.49481764E+03  d E =-.867274E-13  mag=    -0.0002

band   167 # energy    2.71207487 # occ.  1.00000000
ion      s     py     pz     px    dxy    dyz    dz2    dxz  x2-y2  fy3x2   fxyz   fyz2    fz3   fxz2   fzx2    fx3    tot
    1  0.000  0.000  0.000  0.000  0.000  0.000  0.000  0.000  0.000  0.000  0.000  0.000  0.000  0.000  0.000  0.000  0.000
    2  0.000  0.000  0.000  0.000  0.000  0.000  0.000  0.000  0.000  0.000  0.000  0.000  0.000  0.000  0.000  0.000  0.000
    3  0.000  0.000  0.000  0.000  0.000  0.000  0.000  0.000  0.000  0.000  0.000  0.000  0.000  0.000  0.000  0.000  0.000
    4  0.000  0.000  0.000  0.000  0.000  0.000  0.000  0.000  0.000  0.000  0.000  0.000  0.000  0.000  0.000  0.000  0.000
    5  0.000  0.000  0.000  0.000  0.000  0.000  0.000  0.000  0.000  0.000  0.000  0.000  0.000  0.000  0.000  0.000  0.000
    6  0.000  0.000  0.001  0.000  0.000  0.000  0.000  0.000  0.000  0.000  0.000  0.000  0.000  0.000  0.000  0.000  0.001
    7  0.000  0.000  0.001  0.000  0.000  0.000  0.000  0.000  0.000  0.000  0.000  0.000  0.000  0.000  0.000  0.000  0.001
    8  0.001  0.001  0.001  0.000  0.000  0.000  0.000  0.000  0.000  0.000  0.000  0.000  0.000  0.000  0.000  0.000  0.002
    9  0.000  0.003  0.000  0.001  0.000  0.000  0.000  0.000  0.000  0.000  0.000  0.000  0.000  0.000  0.000  0.000  0.005
   10  0.001  0.001  0.000  0.000  0.000  0.000  0.000  0.000  0.000  0.000  0.000  0.000  0.000  0.000  0.000  0.000  0.002
   11  0.000  0.001  0.006  0.000  0.000  0.000  0.000  0.000  0.000  0.000  0.000  0.000  0.000  0.000  0.000  0.000  0.008
   12  0.002  0.005  0.005  0.012  0.000  0.000  0.000  0.000  0.000  0.000  0.000  0.000  0.000  0.000  0.000  0.000  0.025
   13  0.000  0.000  0.000  0.000  0.000  0.000  0.000  0.000  0.000  0.000  0.000  0.000  0.000  0.000  0.000  0.000  0.000
   14  0.000  0.000  0.000  0.000  0.000  0.000  0.000  0.000  0.000  0.000  0.000  0.000  0.000  0.000  0.000  0.000  0.000
   15  0.000  0.000  0.000  0.000  0.000  0.000  0.000  0.000  0.000  0.000  0.000  0.000  0.000  0.000  0.000  0.000  0.000
   16  0.000  0.000  0.001  0.000  0.000  0.000  0.000  0.000  0.000  0.000  0.000  0.000  0.000  0.000  0.000  0.000  0.001
   17  0.000  0.000  0.000  0.000  0.000  0.000  0.000  0.000  0.000  0.000  0.000  0.000  0.000  0.000  0.000  0.000  0.000
   18  0.000  0.000  0.001  0.000  0.000  0.000  0.000  0.000  0.000  0.000  0.000  0.000  0.000  0.000  0.000  0.000  0.002
   19  0.000  0.000  0.001  0.000  0.000  0.000  0.000  0.000  0.000  0.000  0.000  0.000  0.000  0.000  0.000  0.000  0.001
   20  0.000  0.000  0.000  0.000  0.000  0.000  0.000  0.000  0.000  0.000  0.000  0.000  0.000  0.000  0.000  0.000  0.001
   21  0.000  0.000  0.000  0.000  0.000  0.000  0.000  0.000  0.000  0.000  0.000  0.000  0.000  0.000  0.000  0.000  0.000
   22  0.002  0.000  0.006  0.002  0.000  0.000  0.000  0.000  0.000  0.000  0.000  0.000  0.000  0.000  0.000  0.000  0.010
   23  0.000  0.001  0.003  0.000  0.000  0.000  0.000  0.000  0.000  0.000  0.000  0.000  0.000  0.000  0.000  0.000  0.005
   24  0.000  0.012  0.001  0.000  0.000  0.000  0.000  0.000  0.000  0.000  0.000  0.000  0.000  0.000  0.000  0.000  0.014
   25  0.000  0.000  0.000  0.000  0.000  0.000  0.000  0.000  0.000  0.000  0.000  0.000  0.000  0.000  0.000  0.000  0.000
   26  0.000  0.000  0.000  0.000  0.000  0.000  0.000  0.000  0.000  0.000  0.000  0.000  0.000  0.000  0.000  0.000  0.000
   27  0.000  0.000  0.000  0.000  0.000  0.000  0.000  0.000  0.000  0.000  0.000  0.000  0.000  0.000  0.000  0.000  0.000
   28  0.000  0.000  0.000  0.000  0.000  0.000  0.000  0.000  0.000  0.000  0.000  0.000  0.000  0.000  0.000  0.000  0.000
   29  0.003  0.054  0.049  0.151  0.000  0.000  0.000  0.000  0.000  0.000  0.000  0.000  0.000  0.000  0.000  0.000  0.257
   30  0.000  0.000  0.000  0.000  0.000  0.000  0.000  0.000  0.000  0.000  0.000  0.000  0.000  0.000  0.000  0.000  0.000
   31  0.000  0.000  0.000  0.000  0.000  0.000  0.000  0.000  0.000  0.000  0.000  0.000  0.000  0.000  0.000  0.000  0.002
   32  0.000  0.000  0.000  0.000  0.000  0.000  0.000  0.000  0.000  0.000  0.000  0.000  0.000  0.000  0.000  0.000  0.000
   33  0.012  0.016  0.001  0.006  0.045  0.003  0.013  0.016  0.004  0.000  0.000  0.000  0.000  0.000  0.000  0.001  0.117
   34  0.000  0.002  0.001  0.000  0.000  0.041  0.039  0.001  0.183  0.001  0.000  0.000  0.000  0.000  0.000  0.000  0.268
   35  0.000  0.000  0.000  0.000  0.000  0.000  0.000  0.000  0.000  0.000  0.000  0.000  0.000  0.000  0.000  0.000  0.001
   36  0.001  0.000  0.000  0.000  0.000  0.000  0.000  0.000  0.000  0.000  0.000  0.000  0.000  0.000  0.000  0.000  0.001
   37  0.004  0.001  0.000  0.000  0.001  0.001  0.000  0.000  0.000  0.000  0.000  0.000  0.000  0.000  0.000  0.000  0.007
   38  0.000  0.000  0.000  0.000  0.000  0.000  0.000  0.000  0.000  0.000  0.000  0.000  0.000  0.000  0.000  0.000  0.000
   39  0.000  0.000  0.000  0.000  0.000  0.000  0.000  0.000  0.000  0.000  0.000  0.000  0.000  0.000  0.000  0.000  0.000
   40  0.002  0.000  0.000  0.000  0.000  0.000  0.000  0.000  0.000  0.000  0.000  0.000  0.000  0.000  0.000  0.000  0.003
   41  0.002  0.000  0.000  0.001  0.000  0.000  0.001  0.000  0.000  0.000  0.000  0.000  0.001  0.000  0.000  0.000  0.007
   42  0.000  0.000  0.000  0.000  0.000  0.000  0.000  0.000  0.000  0.000  0.000  0.000  0.000  0.000  0.000  0.000  0.000
tot    0.033  0.098  0.080  0.176  0.047  0.045  0.052  0.018  0.188  0.001  0.001  0.001  0.001  0.000  0.000  0.001  0.743
```

In LAK+U, on a 6×5×2 mesh, the highest filled level is at 3.2852 eV. The settings and the last cycles are below, and then, as a sample of VASP's projections, those of the highest filled band of spin up at the first k-point. The atoms are 4 N, 24 O, 4 S, 2 Co, 8 Sn, in that order.

```
ENCUT = 500
ISMEAR = 0
SIGMA = 0.03
ISPIN = 2
LDAU = True
LDAUL = -1 -1 -1 2 -1
LDAUU = 0.0 0.0 0.0 2.4 0.0
METAGGA = LAK
LORBIT = 1
RWIGS = 0.85 0.85 1.1 1.26 1.39

       N       E                     dE             d eps       ncg     rms          rms(c)
DAV:  29     0.204220283369E+02   -0.11342E-03   -0.40795E-04 34488   0.276E-01    0.127E-01
DAV:  30     0.204219925830E+02   -0.35754E-04   -0.14788E-04 23296   0.300E-01
   1 F= 0.20421993E+02 E0= 0.20421993E+02  d E =-.572409E-81  mag=    -0.0001

band   167 # energy    2.84552950 # occ.  1.00000000
ion      s     py     pz     px    dxy    dyz    dz2    dxz  x2-y2  fy3x2   fxyz   fyz2    fz3   fxz2   fzx2    fx3    tot
    1  0.000  0.000  0.000  0.000  0.000  0.000  0.000  0.000  0.000  0.000  0.000  0.000  0.000  0.000  0.000  0.000  0.000
    2  0.000  0.000  0.000  0.000  0.000  0.000  0.000  0.000  0.000  0.000  0.000  0.000  0.000  0.000  0.000  0.000  0.000
    3  0.000  0.000  0.000  0.000  0.000  0.000  0.000  0.000  0.000  0.000  0.000  0.000  0.000  0.000  0.000  0.000  0.000
    4  0.000  0.000  0.000  0.000  0.000  0.000  0.000  0.000  0.000  0.000  0.000  0.000  0.000  0.000  0.000  0.000  0.000
    5  0.000  0.000  0.000  0.000  0.000  0.000  0.000  0.000  0.000  0.000  0.000  0.000  0.000  0.000  0.000  0.000  0.000
    6  0.000  0.000  0.001  0.000  0.000  0.000  0.000  0.000  0.000  0.000  0.000  0.000  0.000  0.000  0.000  0.000  0.001
    7  0.000  0.000  0.000  0.000  0.000  0.000  0.000  0.000  0.000  0.000  0.000  0.000  0.000  0.000  0.000  0.000  0.001
    8  0.000  0.000  0.001  0.000  0.000  0.000  0.000  0.000  0.000  0.000  0.000  0.000  0.000  0.000  0.000  0.000  0.001
    9  0.000  0.004  0.000  0.002  0.000  0.000  0.000  0.000  0.000  0.000  0.000  0.000  0.000  0.000  0.000  0.000  0.006
   10  0.000  0.001  0.000  0.000  0.000  0.000  0.000  0.000  0.000  0.000  0.000  0.000  0.000  0.000  0.000  0.000  0.002
   11  0.000  0.001  0.006  0.000  0.000  0.000  0.000  0.000  0.000  0.000  0.000  0.000  0.000  0.000  0.000  0.000  0.007
   12  0.001  0.005  0.004  0.011  0.000  0.000  0.000  0.000  0.000  0.000  0.000  0.000  0.000  0.000  0.000  0.000  0.022
   13  0.000  0.000  0.000  0.000  0.000  0.000  0.000  0.000  0.000  0.000  0.000  0.000  0.000  0.000  0.000  0.000  0.000
   14  0.000  0.000  0.000  0.000  0.000  0.000  0.000  0.000  0.000  0.000  0.000  0.000  0.000  0.000  0.000  0.000  0.000
   15  0.000  0.000  0.000  0.000  0.000  0.000  0.000  0.000  0.000  0.000  0.000  0.000  0.000  0.000  0.000  0.000  0.000
   16  0.000  0.000  0.000  0.000  0.000  0.000  0.000  0.000  0.000  0.000  0.000  0.000  0.000  0.000  0.000  0.000  0.000
   17  0.000  0.000  0.000  0.000  0.000  0.000  0.000  0.000  0.000  0.000  0.000  0.000  0.000  0.000  0.000  0.000  0.000
   18  0.000  0.000  0.001  0.000  0.000  0.000  0.000  0.000  0.000  0.000  0.000  0.000  0.000  0.000  0.000  0.000  0.001
   19  0.000  0.000  0.000  0.000  0.000  0.000  0.000  0.000  0.000  0.000  0.000  0.000  0.000  0.000  0.000  0.000  0.001
   20  0.000  0.000  0.000  0.000  0.000  0.000  0.000  0.000  0.000  0.000  0.000  0.000  0.000  0.000  0.000  0.000  0.001
   21  0.000  0.000  0.000  0.000  0.000  0.000  0.000  0.000  0.000  0.000  0.000  0.000  0.000  0.000  0.000  0.000  0.001
   22  0.002  0.000  0.005  0.001  0.000  0.000  0.000  0.000  0.000  0.000  0.000  0.000  0.000  0.000  0.000  0.000  0.008
   23  0.000  0.001  0.003  0.000  0.000  0.000  0.000  0.000  0.000  0.000  0.000  0.000  0.000  0.000  0.000  0.000  0.005
   24  0.000  0.010  0.001  0.000  0.000  0.000  0.000  0.000  0.000  0.000  0.000  0.000  0.000  0.000  0.000  0.000  0.011
   25  0.000  0.000  0.000  0.000  0.000  0.000  0.000  0.000  0.000  0.000  0.000  0.000  0.000  0.000  0.000  0.000  0.000
   26  0.000  0.000  0.000  0.000  0.000  0.000  0.000  0.000  0.000  0.000  0.000  0.000  0.000  0.000  0.000  0.000  0.000
   27  0.000  0.000  0.000  0.000  0.000  0.000  0.000  0.000  0.000  0.000  0.000  0.000  0.000  0.000  0.000  0.000  0.000
   28  0.000  0.000  0.000  0.000  0.000  0.000  0.000  0.000  0.000  0.000  0.000  0.000  0.000  0.000  0.000  0.000  0.000
   29  0.002  0.051  0.046  0.138  0.000  0.000  0.000  0.000  0.000  0.000  0.000  0.000  0.000  0.000  0.000  0.000  0.239
   30  0.000  0.000  0.000  0.000  0.000  0.000  0.000  0.000  0.000  0.000  0.000  0.000  0.000  0.000  0.000  0.000  0.000
   31  0.000  0.000  0.000  0.000  0.000  0.000  0.000  0.000  0.000  0.000  0.000  0.000  0.000  0.000  0.000  0.000  0.001
   32  0.000  0.000  0.000  0.000  0.000  0.000  0.000  0.000  0.000  0.000  0.000  0.000  0.000  0.000  0.000  0.000  0.000
   33  0.011  0.015  0.001  0.006  0.041  0.002  0.011  0.013  0.002  0.000  0.000  0.000  0.000  0.000  0.000  0.001  0.102
   34  0.000  0.002  0.001  0.000  0.000  0.048  0.046  0.001  0.233  0.001  0.000  0.000  0.000  0.000  0.000  0.000  0.332
   35  0.000  0.000  0.000  0.000  0.000  0.000  0.000  0.000  0.000  0.000  0.000  0.000  0.000  0.000  0.000  0.000  0.000
   36  0.001  0.000  0.000  0.000  0.000  0.000  0.000  0.000  0.000  0.000  0.000  0.000  0.000  0.000  0.000  0.000  0.001
   37  0.002  0.001  0.000  0.000  0.001  0.001  0.000  0.000  0.000  0.000  0.000  0.000  0.000  0.000  0.000  0.000  0.006
   38  0.000  0.000  0.000  0.000  0.000  0.000  0.000  0.000  0.000  0.000  0.000  0.000  0.000  0.000  0.000  0.000  0.000
   39  0.000  0.000  0.000  0.000  0.000  0.000  0.000  0.000  0.000  0.000  0.000  0.000  0.000  0.000  0.000  0.000  0.000
   40  0.002  0.000  0.000  0.000  0.000  0.000  0.000  0.000  0.000  0.000  0.000  0.000  0.000  0.000  0.000  0.000  0.002
   41  0.001  0.000  0.000  0.001  0.000  0.000  0.001  0.000  0.000  0.000  0.000  0.000  0.001  0.000  0.000  0.000  0.006
   42  0.000  0.000  0.000  0.000  0.000  0.000  0.000  0.000  0.000  0.000  0.000  0.000  0.000  0.000  0.000  0.000  0.000
tot    0.025  0.091  0.073  0.162  0.042  0.052  0.057  0.015  0.236  0.001  0.001  0.001  0.001  0.000  0.000  0.001  0.759
```

The filled states of r²SCAN+U, per eV and atom, summed from VASP's projections with a Gaussian of standard deviation 0.15 eV, and the two spectra in barns per eV and atom, are below. Rows with next to no filled states are left out.

| Binding energy (eV) | N s | N p | N d | O s | O p | S s | S p | S d | Co d | Sn s | Sn p | Sn d | Sn f | At 1.5 keV | At 6 keV |
| --- | --- | --- | --- | --- | --- | --- | --- | --- | --- | --- | --- | --- | --- | --- | --- |
| -0.2 | 0.000 | 0.000 | 0.000 | 0.000 | 0.001 | 0.000 | 0.001 | 0.000 | 0.003 | 0.000 | 0.000 | 0.000 | 0.000 | 7.09 | 0.0637 |
| 0.0 | 0.000 | 0.000 | 0.000 | 0.000 | 0.007 | 0.000 | 0.009 | 0.000 | 0.018 | 0.000 | 0.000 | 0.000 | 0.000 | 16.9 | 0.157 |
| 0.2 | 0.000 | 0.000 | 0.000 | 0.000 | 0.012 | 0.000 | 0.019 | 0.000 | 0.037 | 0.000 | 0.000 | 0.000 | 0.000 | 27 | 0.264 |
| 0.4 | 0.000 | 0.000 | 0.000 | 0.000 | 0.014 | 0.001 | 0.019 | 0.001 | 0.034 | 0.000 | 0.000 | 0.000 | 0.000 | 33.4 | 0.36 |
| 0.6 | 0.000 | 0.000 | 0.000 | 0.001 | 0.039 | 0.003 | 0.018 | 0.004 | 0.029 | 0.001 | 0.001 | 0.001 | 0.000 | 40.2 | 0.484 |
| 0.8 | 0.000 | 0.000 | 0.000 | 0.001 | 0.069 | 0.005 | 0.023 | 0.008 | 0.039 | 0.001 | 0.001 | 0.001 | 0.000 | 52.5 | 0.655 |
| 1.0 | 0.000 | 0.000 | 0.000 | 0.001 | 0.079 | 0.006 | 0.024 | 0.006 | 0.059 | 0.001 | 0.002 | 0.002 | 0.001 | 69.8 | 0.835 |
| 1.2 | 0.000 | 0.000 | 0.000 | 0.001 | 0.121 | 0.007 | 0.032 | 0.005 | 0.094 | 0.001 | 0.002 | 0.003 | 0.001 | 85.2 | 0.951 |
| 1.4 | 0.000 | 0.000 | 0.000 | 0.001 | 0.144 | 0.004 | 0.029 | 0.003 | 0.083 | 0.001 | 0.002 | 0.003 | 0.002 | 90.8 | 0.947 |
| 1.6 | 0.000 | 0.001 | 0.000 | 0.001 | 0.243 | 0.001 | 0.021 | 0.005 | 0.063 | 0.001 | 0.002 | 0.005 | 0.003 | 93.9 | 0.943 |
| 1.8 | 0.000 | 0.002 | 0.000 | 0.001 | 0.341 | 0.001 | 0.016 | 0.008 | 0.056 | 0.001 | 0.003 | 0.008 | 0.004 | 106 | 1.08 |
| 2.0 | 0.000 | 0.001 | 0.000 | 0.002 | 0.449 | 0.001 | 0.013 | 0.007 | 0.054 | 0.002 | 0.004 | 0.012 | 0.007 | 126 | 1.34 |
| 2.2 | 0.000 | 0.002 | 0.000 | 0.002 | 0.574 | 0.000 | 0.014 | 0.009 | 0.054 | 0.002 | 0.005 | 0.016 | 0.009 | 148 | 1.64 |
| 2.4 | 0.000 | 0.002 | 0.000 | 0.002 | 0.572 | 0.000 | 0.013 | 0.008 | 0.050 | 0.002 | 0.006 | 0.021 | 0.009 | 165 | 1.92 |
| 2.6 | 0.000 | 0.002 | 0.000 | 0.002 | 0.541 | 0.001 | 0.010 | 0.006 | 0.050 | 0.002 | 0.008 | 0.026 | 0.009 | 175 | 2.12 |
| 2.8 | 0.000 | 0.002 | 0.000 | 0.003 | 0.484 | 0.001 | 0.008 | 0.007 | 0.054 | 0.002 | 0.009 | 0.024 | 0.007 | 177 | 2.22 |
| 3.0 | 0.001 | 0.005 | 0.000 | 0.003 | 0.422 | 0.001 | 0.009 | 0.008 | 0.071 | 0.002 | 0.012 | 0.021 | 0.006 | 175 | 2.27 |
| 3.2 | 0.003 | 0.026 | 0.000 | 0.004 | 0.384 | 0.001 | 0.011 | 0.008 | 0.081 | 0.003 | 0.015 | 0.020 | 0.006 | 171 | 2.33 |
| 3.4 | 0.009 | 0.086 | 0.002 | 0.005 | 0.316 | 0.001 | 0.011 | 0.008 | 0.069 | 0.003 | 0.017 | 0.016 | 0.005 | 159 | 2.31 |
| 3.6 | 0.010 | 0.095 | 0.002 | 0.004 | 0.257 | 0.001 | 0.009 | 0.008 | 0.055 | 0.003 | 0.018 | 0.012 | 0.004 | 142 | 2.19 |
| 3.8 | 0.006 | 0.059 | 0.001 | 0.004 | 0.239 | 0.001 | 0.008 | 0.008 | 0.049 | 0.002 | 0.019 | 0.010 | 0.004 | 128 | 2.1 |
| 4.0 | 0.002 | 0.028 | 0.001 | 0.005 | 0.242 | 0.001 | 0.007 | 0.009 | 0.046 | 0.003 | 0.021 | 0.010 | 0.004 | 123 | 2.16 |
| 4.2 | 0.001 | 0.018 | 0.000 | 0.005 | 0.249 | 0.001 | 0.007 | 0.009 | 0.044 | 0.004 | 0.025 | 0.010 | 0.004 | 125 | 2.34 |
| 4.4 | 0.001 | 0.040 | 0.001 | 0.006 | 0.245 | 0.001 | 0.008 | 0.007 | 0.045 | 0.005 | 0.030 | 0.010 | 0.005 | 130 | 2.54 |
| 4.6 | 0.000 | 0.130 | 0.005 | 0.006 | 0.226 | 0.001 | 0.010 | 0.005 | 0.045 | 0.005 | 0.033 | 0.009 | 0.004 | 134 | 2.69 |
| 4.8 | 0.000 | 0.189 | 0.007 | 0.007 | 0.223 | 0.001 | 0.012 | 0.006 | 0.051 | 0.005 | 0.035 | 0.008 | 0.004 | 138 | 2.8 |
| 5.0 | 0.001 | 0.160 | 0.006 | 0.008 | 0.246 | 0.001 | 0.022 | 0.008 | 0.058 | 0.005 | 0.037 | 0.007 | 0.004 | 146 | 2.94 |
| 5.2 | 0.001 | 0.072 | 0.003 | 0.012 | 0.294 | 0.002 | 0.047 | 0.010 | 0.053 | 0.004 | 0.038 | 0.006 | 0.004 | 152 | 3.12 |
| 5.4 | 0.001 | 0.023 | 0.001 | 0.017 | 0.310 | 0.001 | 0.055 | 0.009 | 0.035 | 0.005 | 0.040 | 0.006 | 0.004 | 150 | 3.23 |
| 5.6 | 0.001 | 0.009 | 0.000 | 0.011 | 0.269 | 0.001 | 0.039 | 0.007 | 0.029 | 0.008 | 0.040 | 0.006 | 0.004 | 138 | 3.18 |
| 5.8 | 0.001 | 0.004 | 0.000 | 0.006 | 0.225 | 0.001 | 0.023 | 0.007 | 0.034 | 0.008 | 0.036 | 0.005 | 0.003 | 121 | 2.99 |
| 6.0 | 0.000 | 0.001 | 0.000 | 0.005 | 0.179 | 0.000 | 0.012 | 0.004 | 0.024 | 0.008 | 0.035 | 0.005 | 0.002 | 104 | 2.76 |
| 6.2 | 0.000 | 0.000 | 0.000 | 0.005 | 0.140 | 0.000 | 0.007 | 0.002 | 0.013 | 0.009 | 0.034 | 0.004 | 0.002 | 87.8 | 2.52 |
| 6.4 | 0.000 | 0.000 | 0.000 | 0.005 | 0.106 | 0.001 | 0.010 | 0.001 | 0.008 | 0.010 | 0.025 | 0.003 | 0.002 | 75.8 | 2.28 |
| 6.6 | 0.001 | 0.001 | 0.000 | 0.006 | 0.098 | 0.001 | 0.024 | 0.001 | 0.004 | 0.015 | 0.013 | 0.002 | 0.001 | 72.9 | 2.19 |
| 6.8 | 0.013 | 0.004 | 0.000 | 0.007 | 0.087 | 0.001 | 0.024 | 0.001 | 0.003 | 0.017 | 0.009 | 0.002 | 0.001 | 83.1 | 2.36 |
| 7.0 | 0.061 | 0.020 | 0.001 | 0.011 | 0.079 | 0.001 | 0.017 | 0.001 | 0.003 | 0.017 | 0.009 | 0.002 | 0.001 | 103 | 2.75 |
| 7.2 | 0.075 | 0.024 | 0.001 | 0.015 | 0.102 | 0.001 | 0.022 | 0.001 | 0.004 | 0.020 | 0.011 | 0.002 | 0.001 | 113 | 3.02 |
| 7.4 | 0.062 | 0.020 | 0.001 | 0.009 | 0.068 | 0.001 | 0.012 | 0.001 | 0.003 | 0.020 | 0.008 | 0.002 | 0.001 | 102 | 2.96 |
| 7.6 | 0.021 | 0.007 | 0.000 | 0.007 | 0.056 | 0.000 | 0.006 | 0.000 | 0.003 | 0.027 | 0.006 | 0.002 | 0.001 | 83.5 | 2.87 |
| 7.8 | 0.002 | 0.001 | 0.000 | 0.007 | 0.066 | 0.001 | 0.007 | 0.000 | 0.002 | 0.037 | 0.007 | 0.002 | 0.001 | 73.6 | 2.92 |
| 8.0 | 0.000 | 0.000 | 0.000 | 0.007 | 0.068 | 0.001 | 0.012 | 0.000 | 0.003 | 0.034 | 0.005 | 0.002 | 0.001 | 77 | 3.12 |
| 8.2 | 0.000 | 0.000 | 0.000 | 0.013 | 0.112 | 0.001 | 0.030 | 0.001 | 0.006 | 0.041 | 0.006 | 0.002 | 0.001 | 89.1 | 3.48 |
| 8.4 | 0.000 | 0.000 | 0.000 | 0.014 | 0.124 | 0.002 | 0.034 | 0.001 | 0.006 | 0.045 | 0.007 | 0.002 | 0.001 | 98.3 | 3.85 |
| 8.6 | 0.000 | 0.000 | 0.000 | 0.011 | 0.111 | 0.002 | 0.028 | 0.001 | 0.004 | 0.048 | 0.006 | 0.002 | 0.001 | 101 | 4.14 |
| 8.8 | 0.000 | 0.000 | 0.000 | 0.011 | 0.116 | 0.003 | 0.028 | 0.001 | 0.003 | 0.057 | 0.006 | 0.002 | 0.001 | 103 | 4.34 |
| 9.0 | 0.000 | 0.000 | 0.000 | 0.011 | 0.090 | 0.007 | 0.017 | 0.001 | 0.001 | 0.054 | 0.005 | 0.002 | 0.001 | 101 | 4.2 |
| 9.2 | 0.000 | 0.000 | 0.000 | 0.025 | 0.055 | 0.031 | 0.009 | 0.001 | 0.000 | 0.028 | 0.002 | 0.001 | 0.000 | 93.5 | 3.55 |
| 9.4 | 0.000 | 0.000 | 0.000 | 0.025 | 0.032 | 0.034 | 0.005 | 0.000 | 0.000 | 0.010 | 0.001 | 0.000 | 0.000 | 69.4 | 2.4 |
| 9.6 | 0.000 | 0.000 | 0.000 | 0.005 | 0.007 | 0.007 | 0.001 | 0.000 | 0.000 | 0.002 | 0.000 | 0.000 | 0.000 | 34.4 | 1.13 |
| 9.8 | 0.000 | 0.000 | 0.000 | 0.000 | 0.000 | 0.000 | 0.000 | 0.000 | 0.000 | 0.000 | 0.000 | 0.000 | 0.000 | 10.1 | 0.326 |
| 10.4 | 0.000 | 0.000 | 0.000 | 0.000 | 0.000 | 0.000 | 0.000 | 0.000 | 0.000 | 0.000 | 0.000 | 0.000 | 0.000 | 8.6 | 0.218 |
| 10.6 | 0.000 | 0.000 | 0.000 | 0.007 | 0.008 | 0.006 | 0.001 | 0.000 | 0.001 | 0.000 | 0.000 | 0.000 | 0.000 | 25.2 | 0.64 |
| 10.8 | 0.000 | 0.000 | 0.000 | 0.026 | 0.030 | 0.021 | 0.003 | 0.000 | 0.002 | 0.000 | 0.000 | 0.000 | 0.000 | 41.2 | 1.05 |
| 11.0 | 0.000 | 0.000 | 0.000 | 0.021 | 0.023 | 0.017 | 0.002 | 0.000 | 0.002 | 0.000 | 0.000 | 0.000 | 0.000 | 38.1 | 0.975 |
| 11.2 | 0.000 | 0.000 | 0.000 | 0.004 | 0.004 | 0.003 | 0.000 | 0.000 | 0.000 | 0.000 | 0.000 | 0.000 | 0.000 | 22.7 | 0.588 |
| 11.4 | 0.000 | 0.000 | 0.000 | 0.002 | 0.002 | 0.003 | 0.000 | 0.000 | 0.000 | 0.000 | 0.000 | 0.000 | 0.000 | 17.5 | 0.47 |
| 11.6 | 0.000 | 0.000 | 0.000 | 0.008 | 0.009 | 0.011 | 0.000 | 0.000 | 0.000 | 0.000 | 0.001 | 0.001 | 0.000 | 25.7 | 0.712 |
| 11.8 | 0.000 | 0.000 | 0.000 | 0.012 | 0.013 | 0.016 | 0.000 | 0.000 | 0.000 | 0.001 | 0.001 | 0.001 | 0.000 | 36.5 | 1.05 |
| 12.0 | 0.000 | 0.000 | 0.000 | 0.010 | 0.012 | 0.016 | 0.000 | 0.000 | 0.000 | 0.002 | 0.001 | 0.001 | 0.000 | 49.9 | 1.52 |
| 12.2 | 0.000 | 0.000 | 0.000 | 0.011 | 0.013 | 0.037 | 0.001 | 0.000 | 0.001 | 0.003 | 0.002 | 0.001 | 0.000 | 70.2 | 2.26 |
| 12.4 | 0.000 | 0.000 | 0.000 | 0.005 | 0.006 | 0.078 | 0.001 | 0.000 | 0.003 | 0.003 | 0.002 | 0.001 | 0.000 | 79.1 | 2.62 |
| 12.6 | 0.000 | 0.000 | 0.000 | 0.001 | 0.001 | 0.041 | 0.000 | 0.000 | 0.001 | 0.001 | 0.001 | 0.000 | 0.000 | 56.8 | 1.91 |
| 12.8 | 0.000 | 0.000 | 0.000 | 0.000 | 0.000 | 0.004 | 0.000 | 0.000 | 0.000 | 0.000 | 0.000 | 0.000 | 0.000 | 23.7 | 0.798 |
| 17.0 | 0.000 | 0.000 | 0.000 | 0.001 | 0.000 | 0.000 | 0.000 | 0.000 | 0.000 | 0.000 | 0.000 | 0.000 | 0.000 | 22.3 | 0.376 |
| 17.2 | 0.000 | 0.000 | 0.000 | 0.014 | 0.000 | 0.000 | 0.000 | 0.000 | 0.000 | 0.000 | 0.000 | 0.005 | 0.000 | 85.5 | 1.43 |
| 17.4 | 0.000 | 0.000 | 0.000 | 0.075 | 0.001 | 0.000 | 0.000 | 0.000 | 0.000 | 0.002 | 0.002 | 0.027 | 0.001 | 211 | 3.53 |
| 17.6 | 0.000 | 0.000 | 0.000 | 0.156 | 0.001 | 0.000 | 0.000 | 0.000 | 0.000 | 0.003 | 0.004 | 0.061 | 0.001 | 357 | 5.92 |
| 17.8 | 0.000 | 0.000 | 0.000 | 0.200 | 0.001 | 0.000 | 0.000 | 0.000 | 0.000 | 0.003 | 0.005 | 0.081 | 0.001 | 432 | 7.15 |
| 18.0 | 0.000 | 0.000 | 0.000 | 0.164 | 0.001 | 0.000 | 0.000 | 0.000 | 0.000 | 0.002 | 0.006 | 0.063 | 0.002 | 399 | 6.62 |
| 18.2 | 0.000 | 0.000 | 0.000 | 0.121 | 0.001 | 0.000 | 0.000 | 0.000 | 0.000 | 0.001 | 0.005 | 0.042 | 0.002 | 314 | 5.26 |
| 18.4 | 0.000 | 0.000 | 0.000 | 0.094 | 0.001 | 0.000 | 0.000 | 0.000 | 0.000 | 0.001 | 0.004 | 0.029 | 0.001 | 249 | 4.25 |
| 18.6 | 0.000 | 0.000 | 0.000 | 0.095 | 0.001 | 0.000 | 0.000 | 0.000 | 0.000 | 0.002 | 0.005 | 0.026 | 0.001 | 230 | 4.03 |
| 18.8 | 0.000 | 0.000 | 0.000 | 0.118 | 0.001 | 0.000 | 0.000 | 0.000 | 0.000 | 0.003 | 0.007 | 0.029 | 0.002 | 246 | 4.43 |
| 19.0 | 0.000 | 0.000 | 0.000 | 0.136 | 0.001 | 0.000 | 0.000 | 0.000 | 0.000 | 0.004 | 0.008 | 0.031 | 0.002 | 275 | 5.06 |
| 19.2 | 0.000 | 0.000 | 0.000 | 0.158 | 0.002 | 0.000 | 0.000 | 0.000 | 0.000 | 0.006 | 0.010 | 0.034 | 0.002 | 299 | 5.6 |
| 19.4 | 0.000 | 0.000 | 0.000 | 0.164 | 0.002 | 0.000 | 0.000 | 0.000 | 0.000 | 0.007 | 0.011 | 0.032 | 0.002 | 304 | 5.79 |
| 19.6 | 0.000 | 0.000 | 0.000 | 0.166 | 0.001 | 0.000 | 0.000 | 0.000 | 0.000 | 0.007 | 0.011 | 0.026 | 0.002 | 284 | 5.51 |
| 19.8 | 0.000 | 0.000 | 0.000 | 0.140 | 0.001 | 0.000 | 0.001 | 0.000 | 0.000 | 0.008 | 0.009 | 0.021 | 0.002 | 247 | 4.87 |
| 20.0 | 0.000 | 0.000 | 0.000 | 0.105 | 0.001 | 0.000 | 0.001 | 0.000 | 0.000 | 0.008 | 0.006 | 0.016 | 0.001 | 217 | 4.32 |
| 20.2 | 0.000 | 0.000 | 0.000 | 0.117 | 0.003 | 0.000 | 0.008 | 0.002 | 0.000 | 0.008 | 0.004 | 0.015 | 0.001 | 220 | 4.34 |
| 20.4 | 0.000 | 0.000 | 0.000 | 0.173 | 0.008 | 0.000 | 0.026 | 0.007 | 0.000 | 0.008 | 0.003 | 0.016 | 0.001 | 240 | 4.64 |
| 20.6 | 0.000 | 0.000 | 0.000 | 0.141 | 0.005 | 0.000 | 0.017 | 0.005 | 0.000 | 0.008 | 0.002 | 0.019 | 0.000 | 247 | 4.68 |
| 20.8 | 0.000 | 0.000 | 0.000 | 0.120 | 0.003 | 0.000 | 0.012 | 0.004 | 0.000 | 0.007 | 0.002 | 0.025 | 0.000 | 251 | 4.61 |
| 21.0 | 0.000 | 0.000 | 0.000 | 0.159 | 0.006 | 0.000 | 0.023 | 0.007 | 0.000 | 0.004 | 0.001 | 0.025 | 0.000 | 297 | 5.06 |
| 21.2 | 0.000 | 0.000 | 0.000 | 0.107 | 0.005 | 0.000 | 0.017 | 0.005 | 0.000 | 0.001 | 0.000 | 0.014 | 0.000 | 672 | 9.8 |
| 21.4 | 0.000 | 0.000 | 0.000 | 0.109 | 0.008 | 0.000 | 0.026 | 0.007 | 0.000 | 0.000 | 0.000 | 0.165 | 0.000 | 2140 | 29 |
| 21.6 | 0.000 | 0.000 | 0.000 | 0.151 | 0.012 | 0.000 | 0.039 | 0.010 | 0.001 | 0.000 | 0.000 | 1.279 | 0.000 | 4880 | 65 |
| 21.8 | 0.000 | 0.000 | 0.000 | 0.063 | 0.009 | 0.001 | 0.014 | 0.003 | 0.000 | 0.001 | 0.000 | 2.663 | 0.000 | 6910 | 91.7 |
| 22.0 | 0.002 | 0.001 | 0.000 | 0.036 | 0.008 | 0.001 | 0.002 | 0.001 | 0.000 | 0.002 | 0.001 | 1.905 | 0.000 | 6260 | 82.9 |
| 22.2 | 0.034 | 0.014 | 0.002 | 0.053 | 0.007 | 0.001 | 0.001 | 0.000 | 0.000 | 0.002 | 0.001 | 0.824 | 0.000 | 4080 | 54.4 |
| 22.4 | 0.125 | 0.051 | 0.006 | 0.061 | 0.004 | 0.001 | 0.001 | 0.000 | 0.000 | 0.002 | 0.001 | 0.471 | 0.000 | 2510 | 34 |
| 22.6 | 0.139 | 0.057 | 0.007 | 0.080 | 0.004 | 0.004 | 0.002 | 0.001 | 0.000 | 0.002 | 0.001 | 0.420 | 0.000 | 1960 | 27.2 |
| 22.8 | 0.051 | 0.021 | 0.002 | 0.146 | 0.009 | 0.024 | 0.004 | 0.002 | 0.000 | 0.002 | 0.001 | 0.511 | 0.000 | 1770 | 24.9 |
| 23.0 | 0.004 | 0.002 | 0.000 | 0.138 | 0.010 | 0.033 | 0.006 | 0.003 | 0.000 | 0.001 | 0.001 | 0.369 | 0.000 | 1320 | 18.8 |
| 23.2 | 0.000 | 0.000 | 0.000 | 0.036 | 0.002 | 0.008 | 0.001 | 0.001 | 0.000 | 0.000 | 0.000 | 0.093 | 0.000 | 667 | 9.57 |
| 23.4 | 0.000 | 0.000 | 0.000 | 0.002 | 0.000 | 0.000 | 0.000 | 0.000 | 0.000 | 0.000 | 0.000 | 0.006 | 0.000 | 211 | 3.06 |
| 23.6 | 0.000 | 0.000 | 0.000 | 0.001 | 0.000 | 0.000 | 0.000 | 0.000 | 0.000 | 0.000 | 0.000 | 0.000 | 0.000 | 54.3 | 0.909 |
| 23.8 | 0.000 | 0.000 | 0.000 | 0.014 | 0.001 | 0.007 | 0.001 | 0.000 | 0.000 | 0.000 | 0.000 | 0.002 | 0.000 | 51 | 1.12 |
| 24.0 | 0.000 | 0.000 | 0.000 | 0.056 | 0.005 | 0.029 | 0.004 | 0.001 | 0.000 | 0.000 | 0.000 | 0.006 | 0.000 | 75.9 | 1.71 |
| 24.2 | 0.000 | 0.000 | 0.000 | 0.038 | 0.004 | 0.019 | 0.002 | 0.000 | 0.000 | 0.000 | 0.000 | 0.004 | 0.000 | 66 | 1.49 |
| 24.4 | 0.000 | 0.000 | 0.000 | 0.004 | 0.000 | 0.002 | 0.000 | 0.000 | 0.000 | 0.000 | 0.000 | 0.000 | 0.000 | 31.1 | 0.703 |
| 25.2 | 0.000 | 0.000 | 0.000 | 0.006 | 0.001 | 0.005 | 0.000 | 0.000 | 0.000 | 0.000 | 0.000 | 0.000 | 0.000 | 33 | 0.876 |
| 25.4 | 0.000 | 0.000 | 0.000 | 0.041 | 0.007 | 0.035 | 0.000 | 0.000 | 0.000 | 0.000 | 0.000 | 0.000 | 0.000 | 64.5 | 1.71 |
| 25.6 | 0.000 | 0.000 | 0.000 | 0.048 | 0.009 | 0.041 | 0.000 | 0.000 | 0.000 | 0.000 | 0.000 | 0.000 | 0.000 | 68.2 | 1.81 |
| 25.8 | 0.000 | 0.000 | 0.000 | 0.010 | 0.002 | 0.008 | 0.000 | 0.000 | 0.000 | 0.000 | 0.000 | 0.000 | 0.000 | 39.1 | 1.04 |
| 26.0 | 0.000 | 0.000 | 0.000 | 0.000 | 0.000 | 0.000 | 0.000 | 0.000 | 0.000 | 0.000 | 0.000 | 0.000 | 0.000 | 12.1 | 0.322 |

The peaks at 1.5 keV are below. A peak's place in LAK is the energy that has the same share of the electrons above it.

| Phase | Binding energy (eV) | In LAK (eV) | Height (b/eV per atom) | Made of |
| --- | --- | --- | --- | --- |
| S6 | 2.7 ± 0.1 | 2.8 | 177 | Sn d 49%, O p 23%, Co d 16% |
| S6 | 5.3 ± 0.1 | 5.4 | 152 | Sn p 25%, O p 15%, Co d 15%, Sn d 15%, S p 12% |
| S6 | 7.2 ± 0.1 | 7.3 | 113 | N s 41%, Sn s 16%, O s 11% |
| S6 | 8.8 ± <0.1 | 8.8 | 103 | Sn s 47%, O s 13% |
| S6 | 10.9 ± 0.3 | 11.2 | 42.5 | O s 46%, S s 43% |
| S6 | 12.4 ± 0.2 | 12.6 | 79.1 | S s 79% |
| S6 | 17.8 ± 0.5 | 18.3 | 432 | Sn d 56%, O s 42% |
| S6 | 19.3 ± 0.5 | 19.8 | 305 | O s 57%, Sn d 38% |
| S6 | 21.9 ± 0.3 | 22.2 | 6920 | Sn d 99% |
| S6 | 24.1 ± 0.4 | 24.5 | 76.3 | O s 50%, S s 29%, Sn d 19% |
| S6 | 25.5 ± 0.4 | 25.9 | 71.6 | O s 50%, S s 49% |

### SnO2, a competing phase

In r²SCAN, on a 9×6×6 mesh, the highest filled level is at 4.4772 eV. The settings and the last cycles are below, and then, as a sample of VASP's projections, those of the highest filled band at the first k-point. The atoms are 4 O, 2 Sn, in that order.

```
ENCUT = 500
ISMEAR = 0
SIGMA = 0.03
METAGGA = R2SCAN
LORBIT = 1
RWIGS = 0.85 1.39

       N       E                     dE             d eps       ncg     rms          rms(c)
DAV:  22    -0.847732483353E+02    0.31884E-04   -0.69832E-05  5246   0.271E-01    0.990E-03
DAV:  23    -0.847732495273E+02   -0.11921E-05   -0.25908E-05  3192   0.494E-02
   1 F= -.84773250E+02 E0= -.84773250E+02  d E =-.108724E-19

band    26 # energy    4.47724116 # occ.  2.00000000
ion      s     py     pz     px    dxy    dyz    dz2    dxz  x2-y2  fy3x2   fxyz   fyz2    fz3   fxz2   fzx2    fx3    tot
    1  0.000  0.093  0.000  0.093  0.000  0.000  0.000  0.000  0.000  0.000  0.000  0.000  0.000  0.000  0.000  0.000  0.186
    2  0.000  0.093  0.000  0.093  0.000  0.000  0.000  0.000  0.000  0.000  0.000  0.000  0.000  0.000  0.000  0.000  0.186
    3  0.000  0.093  0.000  0.093  0.000  0.000  0.000  0.000  0.000  0.000  0.000  0.000  0.000  0.000  0.000  0.000  0.186
    4  0.000  0.093  0.000  0.093  0.000  0.000  0.000  0.000  0.000  0.000  0.000  0.000  0.000  0.000  0.000  0.000  0.186
    5  0.000  0.000  0.000  0.000  0.000  0.000  0.000  0.000  0.000  0.000  0.000  0.000  0.000  0.000  0.000  0.000  0.000
    6  0.000  0.000  0.000  0.000  0.000  0.000  0.000  0.000  0.000  0.000  0.000  0.000  0.000  0.000  0.000  0.000  0.000
tot    0.000  0.372  0.000  0.372  0.000  0.000  0.000  0.000  0.000  0.000  0.000  0.000  0.000  0.000  0.000  0.000  0.745
```

In LAK, on a 9×6×6 mesh, the highest filled level is at 4.6724 eV. The settings and the last cycles are below, and then, as a sample of VASP's projections, those of the highest filled band at the first k-point. The atoms are 4 O, 2 Sn, in that order.

```
ENCUT = 500
ISMEAR = 0
SIGMA = 0.03
METAGGA = LAK
LORBIT = 1
RWIGS = 0.85 1.39

       N       E                     dE             d eps       ncg     rms          rms(c)
DAV:  13     0.255726779506E+02    0.14172E-04   -0.80815E-07  2672   0.594E-02    0.188E-02
DAV:  14     0.255726791227E+02    0.11721E-05   -0.16529E-06  2680   0.413E-02
   1 F= 0.25572679E+02 E0= 0.25572679E+02  d E =-.328873E-26

band    26 # energy    4.67235085 # occ.  2.00000000
ion      s     py     pz     px    dxy    dyz    dz2    dxz  x2-y2  fy3x2   fxyz   fyz2    fz3   fxz2   fzx2    fx3    tot
    1  0.000  0.093  0.000  0.093  0.000  0.000  0.000  0.000  0.000  0.000  0.000  0.000  0.000  0.000  0.000  0.000  0.186
    2  0.000  0.093  0.000  0.093  0.000  0.000  0.000  0.000  0.000  0.000  0.000  0.000  0.000  0.000  0.000  0.000  0.186
    3  0.000  0.093  0.000  0.093  0.000  0.000  0.000  0.000  0.000  0.000  0.000  0.000  0.000  0.000  0.000  0.000  0.186
    4  0.000  0.093  0.000  0.093  0.000  0.000  0.000  0.000  0.000  0.000  0.000  0.000  0.000  0.000  0.000  0.000  0.186
    5  0.000  0.000  0.000  0.000  0.000  0.000  0.000  0.000  0.000  0.000  0.000  0.000  0.000  0.000  0.000  0.000  0.000
    6  0.000  0.000  0.000  0.000  0.000  0.000  0.000  0.000  0.000  0.000  0.000  0.000  0.000  0.000  0.000  0.000  0.000
tot    0.000  0.371  0.000  0.371  0.000  0.000  0.000  0.000  0.000  0.000  0.000  0.000  0.000  0.000  0.000  0.000  0.742
```

The filled states of r²SCAN, per eV and atom, summed from VASP's projections with a Gaussian of standard deviation 0.15 eV, and the two spectra in barns per eV and atom, are below. Rows with next to no filled states are left out.

| Binding energy (eV) | O s | O p | Sn s | Sn p | Sn d | Sn f | At 1.5 keV | At 6 keV |
| --- | --- | --- | --- | --- | --- | --- | --- | --- |
| -0.2 | 0.000 | 0.003 | 0.000 | 0.000 | 0.000 | 0.000 | 1.38 | 0.0109 |
| 0.0 | 0.000 | 0.024 | 0.000 | 0.000 | 0.000 | 0.000 | 5.58 | 0.0485 |
| 0.2 | 0.000 | 0.083 | 0.000 | 0.000 | 0.001 | 0.001 | 18.7 | 0.179 |
| 0.4 | 0.000 | 0.215 | 0.000 | 0.001 | 0.003 | 0.003 | 52.4 | 0.542 |
| 0.6 | 0.001 | 0.535 | 0.000 | 0.002 | 0.015 | 0.012 | 115 | 1.26 |
| 0.8 | 0.001 | 0.970 | 0.001 | 0.006 | 0.033 | 0.024 | 191 | 2.19 |
| 1.0 | 0.001 | 1.006 | 0.002 | 0.008 | 0.046 | 0.024 | 252 | 3.06 |
| 1.2 | 0.002 | 0.911 | 0.003 | 0.010 | 0.061 | 0.020 | 282 | 3.6 |
| 1.4 | 0.003 | 0.703 | 0.003 | 0.013 | 0.056 | 0.014 | 278 | 3.78 |
| 1.6 | 0.004 | 0.615 | 0.003 | 0.020 | 0.052 | 0.012 | 254 | 3.69 |
| 1.8 | 0.004 | 0.480 | 0.003 | 0.022 | 0.040 | 0.010 | 218 | 3.42 |
| 2.0 | 0.006 | 0.377 | 0.003 | 0.027 | 0.030 | 0.009 | 181 | 3.11 |
| 2.2 | 0.006 | 0.306 | 0.003 | 0.028 | 0.022 | 0.008 | 153 | 2.9 |
| 2.4 | 0.006 | 0.282 | 0.004 | 0.031 | 0.018 | 0.008 | 141 | 2.89 |
| 2.6 | 0.006 | 0.310 | 0.004 | 0.041 | 0.020 | 0.008 | 141 | 3.05 |
| 2.8 | 0.006 | 0.276 | 0.004 | 0.039 | 0.017 | 0.007 | 144 | 3.25 |
| 3.0 | 0.008 | 0.334 | 0.005 | 0.051 | 0.019 | 0.008 | 147 | 3.46 |
| 3.2 | 0.006 | 0.272 | 0.005 | 0.047 | 0.016 | 0.007 | 146 | 3.64 |
| 3.4 | 0.007 | 0.267 | 0.007 | 0.056 | 0.013 | 0.007 | 152 | 4.06 |
| 3.6 | 0.008 | 0.351 | 0.010 | 0.080 | 0.015 | 0.010 | 163 | 4.59 |
| 3.8 | 0.007 | 0.325 | 0.008 | 0.079 | 0.012 | 0.010 | 165 | 4.81 |
| 4.0 | 0.006 | 0.315 | 0.007 | 0.083 | 0.011 | 0.009 | 159 | 4.79 |
| 4.2 | 0.005 | 0.274 | 0.010 | 0.075 | 0.010 | 0.007 | 153 | 4.74 |
| 4.4 | 0.007 | 0.262 | 0.017 | 0.072 | 0.011 | 0.006 | 144 | 4.6 |
| 4.6 | 0.006 | 0.211 | 0.015 | 0.061 | 0.008 | 0.005 | 128 | 4.15 |
| 4.8 | 0.004 | 0.170 | 0.009 | 0.053 | 0.007 | 0.003 | 109 | 3.58 |
| 5.0 | 0.003 | 0.148 | 0.008 | 0.049 | 0.006 | 0.003 | 98 | 3.32 |
| 5.2 | 0.005 | 0.141 | 0.016 | 0.046 | 0.005 | 0.003 | 93.7 | 3.37 |
| 5.4 | 0.007 | 0.122 | 0.028 | 0.034 | 0.005 | 0.003 | 88.1 | 3.38 |
| 5.6 | 0.007 | 0.078 | 0.029 | 0.018 | 0.004 | 0.002 | 77.8 | 3.16 |
| 5.8 | 0.007 | 0.063 | 0.034 | 0.010 | 0.004 | 0.001 | 69 | 2.93 |
| 6.0 | 0.006 | 0.052 | 0.031 | 0.007 | 0.004 | 0.001 | 66.6 | 2.94 |
| 6.2 | 0.006 | 0.054 | 0.032 | 0.008 | 0.003 | 0.001 | 78.4 | 3.62 |
| 6.4 | 0.010 | 0.102 | 0.067 | 0.015 | 0.004 | 0.003 | 103 | 4.93 |
| 6.6 | 0.012 | 0.119 | 0.089 | 0.014 | 0.005 | 0.003 | 117 | 5.79 |
| 6.8 | 0.008 | 0.088 | 0.072 | 0.008 | 0.004 | 0.001 | 116 | 5.88 |
| 7.0 | 0.007 | 0.084 | 0.070 | 0.009 | 0.003 | 0.001 | 122 | 6.35 |
| 7.2 | 0.010 | 0.138 | 0.119 | 0.014 | 0.005 | 0.002 | 136 | 7.27 |
| 7.4 | 0.007 | 0.125 | 0.111 | 0.013 | 0.003 | 0.002 | 131 | 7.13 |
| 7.6 | 0.003 | 0.081 | 0.076 | 0.007 | 0.002 | 0.001 | 104 | 5.76 |
| 7.8 | 0.003 | 0.064 | 0.063 | 0.005 | 0.002 | 0.001 | 72.8 | 4.04 |
| 8.0 | 0.002 | 0.027 | 0.028 | 0.001 | 0.001 | 0.000 | 41.6 | 2.3 |
| 8.2 | 0.000 | 0.006 | 0.006 | 0.000 | 0.000 | 0.000 | 17.2 | 0.942 |
| 8.4 | 0.000 | 0.000 | 0.001 | 0.000 | 0.000 | 0.000 | 4.81 | 0.26 |
| 15.8 | 0.003 | 0.000 | 0.000 | 0.000 | 0.002 | 0.000 | 89.3 | 1.46 |
| 16.0 | 0.053 | 0.000 | 0.002 | 0.001 | 0.026 | 0.000 | 306 | 4.99 |
| 16.2 | 0.248 | 0.002 | 0.006 | 0.005 | 0.116 | 0.001 | 646 | 10.6 |
| 16.4 | 0.421 | 0.003 | 0.007 | 0.012 | 0.184 | 0.003 | 878 | 14.4 |
| 16.6 | 0.335 | 0.003 | 0.003 | 0.012 | 0.136 | 0.004 | 833 | 13.7 |
| 16.8 | 0.237 | 0.002 | 0.002 | 0.011 | 0.087 | 0.003 | 636 | 10.6 |
| 17.0 | 0.174 | 0.002 | 0.002 | 0.009 | 0.058 | 0.003 | 467 | 7.9 |
| 17.2 | 0.148 | 0.001 | 0.002 | 0.008 | 0.043 | 0.003 | 387 | 6.7 |
| 17.4 | 0.180 | 0.002 | 0.003 | 0.011 | 0.049 | 0.003 | 384 | 6.8 |
| 17.6 | 0.169 | 0.002 | 0.005 | 0.011 | 0.045 | 0.003 | 434 | 7.84 |
| 17.8 | 0.263 | 0.003 | 0.011 | 0.017 | 0.066 | 0.004 | 518 | 9.54 |
| 18.0 | 0.322 | 0.003 | 0.012 | 0.023 | 0.071 | 0.005 | 560 | 10.5 |
| 18.2 | 0.268 | 0.002 | 0.011 | 0.019 | 0.046 | 0.004 | 528 | 10.2 |
| 18.4 | 0.293 | 0.002 | 0.014 | 0.021 | 0.039 | 0.004 | 470 | 9.32 |
| 18.6 | 0.236 | 0.002 | 0.015 | 0.016 | 0.031 | 0.003 | 399 | 8.09 |
| 18.8 | 0.170 | 0.001 | 0.016 | 0.009 | 0.024 | 0.002 | 325 | 6.72 |
| 19.0 | 0.151 | 0.001 | 0.017 | 0.007 | 0.023 | 0.001 | 269 | 5.62 |
| 19.2 | 0.113 | 0.000 | 0.016 | 0.004 | 0.021 | 0.001 | 223 | 4.67 |
| 19.4 | 0.089 | 0.000 | 0.014 | 0.002 | 0.020 | 0.000 | 182 | 3.72 |
| 19.6 | 0.051 | 0.000 | 0.009 | 0.001 | 0.015 | 0.000 | 221 | 3.77 |
| 19.8 | 0.014 | 0.000 | 0.003 | 0.000 | 0.009 | 0.000 | 887 | 12.1 |
| 20.0 | 0.001 | 0.000 | 0.000 | 0.000 | 0.235 | 0.000 | 3610 | 47.6 |
| 20.2 | 0.003 | 0.002 | 0.000 | 0.000 | 2.391 | 0.000 | 8710 | 115 |
| 20.4 | 0.014 | 0.010 | 0.002 | 0.001 | 4.985 | 0.000 | 12200 | 161 |
| 20.6 | 0.044 | 0.016 | 0.004 | 0.002 | 3.030 | 0.000 | 10600 | 140 |
| 20.8 | 0.077 | 0.013 | 0.004 | 0.003 | 1.310 | 0.001 | 6580 | 87.3 |
| 21.0 | 0.090 | 0.007 | 0.003 | 0.003 | 0.766 | 0.001 | 3870 | 51.9 |
| 21.2 | 0.110 | 0.005 | 0.003 | 0.003 | 0.634 | 0.001 | 3000 | 40.6 |
| 21.4 | 0.183 | 0.004 | 0.004 | 0.003 | 0.857 | 0.001 | 2880 | 39.2 |
| 21.6 | 0.179 | 0.003 | 0.003 | 0.002 | 0.776 | 0.001 | 2400 | 32.7 |
| 21.8 | 0.063 | 0.001 | 0.001 | 0.000 | 0.260 | 0.000 | 1370 | 18.6 |
| 22.0 | 0.006 | 0.000 | 0.000 | 0.000 | 0.025 | 0.000 | 484 | 6.61 |
| 22.2 | 0.000 | 0.000 | 0.000 | 0.000 | 0.001 | 0.000 | 103 | 1.4 |

The peaks at 1.5 keV are below. A peak's place in LAK is the energy that has the same share of the electrons above it.

| Phase | Binding energy (eV) | In LAK (eV) | Height (b/eV per atom) | Made of |
| --- | --- | --- | --- | --- |
| SnO2 | 1.3 ± <0.1 | 1.3 | 283 | Sn d 71%, O p 23% |
| SnO2 | 3.7 ± <0.1 | 3.7 | 165 | Sn p 45%, Sn d 29%, O p 16% |
| SnO2 | 7.3 ± 0.1 | 7.2 | 137 | Sn s 69% |
| SnO2 | 16.5 ± 0.5 | 17.0 | 888 | Sn d 57%, O s 41% |
| SnO2 | 18.0 ± 0.4 | 18.4 | 560 | O s 55%, Sn d 39% |
| SnO2 | 20.4 ± 0.2 | 20.6 | 12200 | Sn d 100% |

### CoSO4, a competing phase

In r²SCAN+U, on a 6×6×4 mesh, the highest filled level is at 3.9142 eV. The settings and the last cycles are below, and then, as a sample of VASP's projections, those of the highest filled band of spin up at the first k-point. The atoms are 8 O, 2 S, 2 Co, in that order.

```
ENCUT = 500
ISMEAR = 0
SIGMA = 0.03
ISPIN = 2
LDAU = True
LDAUL = -1 -1 2
LDAUU = 0.0 0.0 2.4
METAGGA = R2SCAN
LORBIT = 1
RWIGS = 0.85 1.1 1.26

       N       E                     dE             d eps       ncg     rms          rms(c)
DAV:  17    -0.108224341167E+03   -0.25618E-04   -0.65779E-05  8936   0.159E-01    0.216E-02
DAV:  18    -0.108224349500E+03   -0.83334E-05   -0.78594E-05  7720   0.175E-01
   1 F= -.10822435E+03 E0= -.10822435E+03  d E =-.254136E-78  mag=     6.0000

band    50 # energy    3.29653189 # occ.  1.00000000
ion      s     py     pz     px    dxy    dyz    dz2    dxz  x2-y2  fy3x2   fxyz   fyz2    fz3   fxz2   fzx2    fx3    tot
    1  0.000  0.000  0.104  0.000  0.000  0.000  0.000  0.000  0.000  0.000  0.000  0.000  0.000  0.000  0.000  0.000  0.105
    2  0.000  0.000  0.104  0.000  0.000  0.000  0.000  0.000  0.000  0.000  0.000  0.000  0.000  0.000  0.000  0.000  0.105
    3  0.000  0.000  0.104  0.000  0.000  0.000  0.000  0.000  0.000  0.000  0.000  0.000  0.000  0.000  0.000  0.000  0.105
    4  0.000  0.000  0.104  0.000  0.000  0.000  0.000  0.000  0.000  0.000  0.000  0.000  0.000  0.000  0.000  0.000  0.105
    5  0.000  0.000  0.000  0.020  0.000  0.000  0.000  0.000  0.000  0.000  0.000  0.000  0.000  0.000  0.000  0.000  0.020
    6  0.000  0.000  0.000  0.020  0.000  0.000  0.000  0.000  0.000  0.000  0.000  0.000  0.000  0.000  0.000  0.000  0.020
    7  0.000  0.000  0.000  0.020  0.000  0.000  0.000  0.000  0.000  0.000  0.000  0.000  0.000  0.000  0.000  0.000  0.020
    8  0.000  0.000  0.000  0.020  0.000  0.000  0.000  0.000  0.000  0.000  0.000  0.000  0.000  0.000  0.000  0.000  0.020
    9  0.000  0.000  0.000  0.000  0.000  0.000  0.000  0.004  0.000  0.000  0.006  0.000  0.000  0.000  0.000  0.000  0.010
   10  0.000  0.000  0.000  0.000  0.000  0.000  0.000  0.004  0.000  0.000  0.006  0.000  0.000  0.000  0.000  0.000  0.010
   11  0.000  0.000  0.000  0.000  0.000  0.000  0.000  0.174  0.000  0.000  0.000  0.000  0.000  0.000  0.000  0.000  0.174
   12  0.000  0.000  0.000  0.000  0.000  0.000  0.000  0.174  0.000  0.000  0.000  0.000  0.000  0.000  0.000  0.000  0.174
tot    0.000  0.000  0.417  0.081  0.000  0.000  0.000  0.357  0.000  0.000  0.013  0.000  0.000  0.000  0.000  0.000  0.869
```

In LAK+U, on a 6×6×4 mesh, the highest filled level is at 4.1061 eV. The settings and the last cycles are below, and then, as a sample of VASP's projections, those of the highest filled band of spin up at the first k-point. The atoms are 8 O, 2 S, 2 Co, in that order.

```
ENCUT = 500
ISMEAR = 0
SIGMA = 0.03
ISPIN = 2
LDAU = True
LDAUL = -1 -1 2
LDAUU = 0.0 0.0 2.4
METAGGA = LAK
LORBIT = 1
RWIGS = 0.85 1.1 1.26

       N       E                     dE             d eps       ncg     rms          rms(c)
DAV:  20    -0.497022005415E+02   -0.42276E-04   -0.65124E-05  7600   0.148E-01    0.113E-02
DAV:  21    -0.497021961082E+02    0.44333E-05   -0.85212E-05  7040   0.135E-01
   1 F= -.49702196E+02 E0= -.49702196E+02  d E =-.110626E-44  mag=     5.9999

band    50 # energy    3.38468396 # occ.  1.00000000
ion      s     py     pz     px    dxy    dyz    dz2    dxz  x2-y2  fy3x2   fxyz   fyz2    fz3   fxz2   fzx2    fx3    tot
    1  0.000  0.000  0.104  0.000  0.000  0.000  0.000  0.000  0.000  0.000  0.000  0.000  0.000  0.000  0.000  0.000  0.104
    2  0.000  0.000  0.104  0.000  0.000  0.000  0.000  0.000  0.000  0.000  0.000  0.000  0.000  0.000  0.000  0.000  0.104
    3  0.000  0.000  0.104  0.000  0.000  0.000  0.000  0.000  0.000  0.000  0.000  0.000  0.000  0.000  0.000  0.000  0.104
    4  0.000  0.000  0.104  0.000  0.000  0.000  0.000  0.000  0.000  0.000  0.000  0.000  0.000  0.000  0.000  0.000  0.104
    5  0.000  0.000  0.000  0.020  0.000  0.000  0.000  0.000  0.000  0.000  0.000  0.000  0.000  0.000  0.000  0.000  0.020
    6  0.000  0.000  0.000  0.020  0.000  0.000  0.000  0.000  0.000  0.000  0.000  0.000  0.000  0.000  0.000  0.000  0.020
    7  0.000  0.000  0.000  0.020  0.000  0.000  0.000  0.000  0.000  0.000  0.000  0.000  0.000  0.000  0.000  0.000  0.020
    8  0.000  0.000  0.000  0.020  0.000  0.000  0.000  0.000  0.000  0.000  0.000  0.000  0.000  0.000  0.000  0.000  0.020
    9  0.000  0.000  0.000  0.000  0.000  0.000  0.000  0.004  0.000  0.000  0.006  0.000  0.000  0.000  0.000  0.000  0.010
   10  0.000  0.000  0.000  0.000  0.000  0.000  0.000  0.004  0.000  0.000  0.006  0.000  0.000  0.000  0.000  0.000  0.010
   11  0.000  0.000  0.000  0.000  0.000  0.000  0.000  0.176  0.000  0.000  0.000  0.000  0.000  0.000  0.000  0.000  0.176
   12  0.000  0.000  0.000  0.000  0.000  0.000  0.000  0.176  0.000  0.000  0.000  0.000  0.000  0.000  0.000  0.000  0.176
tot    0.000  0.000  0.415  0.079  0.001  0.000  0.000  0.362  0.000  0.000  0.013  0.000  0.000  0.000  0.000  0.000  0.869
```

The filled states of r²SCAN+U, per eV and atom, summed from VASP's projections with a Gaussian of standard deviation 0.15 eV, and the two spectra in barns per eV and atom, are below. Rows with next to no filled states are left out.

| Binding energy (eV) | O s | O p | O d | S s | S p | S d | S f | Co s | Co p | Co d | At 1.5 keV | At 6 keV |
| --- | --- | --- | --- | --- | --- | --- | --- | --- | --- | --- | --- | --- |
| -0.4 | 0.000 | 0.000 | 0.000 | 0.000 | 0.000 | 0.000 | 0.000 | 0.000 | 0.000 | 0.001 | 13 | 0.0577 |
| -0.2 | 0.000 | 0.007 | 0.000 | 0.000 | 0.000 | 0.000 | 0.000 | 0.000 | 0.000 | 0.030 | 53.5 | 0.238 |
| 0.0 | 0.001 | 0.048 | 0.000 | 0.000 | 0.001 | 0.001 | 0.001 | 0.000 | 0.000 | 0.229 | 130 | 0.58 |
| 0.2 | 0.002 | 0.101 | 0.001 | 0.001 | 0.002 | 0.003 | 0.003 | 0.000 | 0.001 | 0.489 | 196 | 0.877 |
| 0.4 | 0.002 | 0.110 | 0.001 | 0.001 | 0.002 | 0.003 | 0.003 | 0.000 | 0.001 | 0.396 | 197 | 0.898 |
| 0.6 | 0.001 | 0.116 | 0.001 | 0.000 | 0.002 | 0.003 | 0.003 | 0.001 | 0.001 | 0.245 | 156 | 0.734 |
| 0.8 | 0.001 | 0.144 | 0.001 | 0.000 | 0.001 | 0.003 | 0.004 | 0.001 | 0.001 | 0.176 | 122 | 0.603 |
| 1.0 | 0.002 | 0.254 | 0.001 | 0.000 | 0.001 | 0.005 | 0.007 | 0.001 | 0.001 | 0.144 | 110 | 0.581 |
| 1.2 | 0.003 | 0.371 | 0.001 | 0.000 | 0.002 | 0.009 | 0.009 | 0.001 | 0.002 | 0.151 | 115 | 0.639 |
| 1.4 | 0.003 | 0.420 | 0.001 | 0.000 | 0.002 | 0.011 | 0.010 | 0.002 | 0.003 | 0.144 | 131 | 0.757 |
| 1.6 | 0.004 | 0.496 | 0.001 | 0.000 | 0.003 | 0.013 | 0.012 | 0.002 | 0.004 | 0.193 | 161 | 0.95 |
| 1.8 | 0.006 | 0.532 | 0.002 | 0.001 | 0.004 | 0.016 | 0.013 | 0.003 | 0.005 | 0.285 | 200 | 1.18 |
| 2.0 | 0.006 | 0.474 | 0.002 | 0.001 | 0.004 | 0.018 | 0.011 | 0.004 | 0.005 | 0.361 | 230 | 1.33 |
| 2.2 | 0.006 | 0.391 | 0.002 | 0.001 | 0.004 | 0.016 | 0.009 | 0.004 | 0.004 | 0.413 | 230 | 1.32 |
| 2.4 | 0.005 | 0.271 | 0.001 | 0.001 | 0.003 | 0.014 | 0.006 | 0.003 | 0.003 | 0.319 | 194 | 1.11 |
| 2.6 | 0.004 | 0.178 | 0.001 | 0.001 | 0.002 | 0.013 | 0.003 | 0.001 | 0.001 | 0.207 | 142 | 0.806 |
| 2.8 | 0.003 | 0.157 | 0.001 | 0.000 | 0.002 | 0.015 | 0.003 | 0.001 | 0.001 | 0.122 | 103 | 0.592 |
| 3.0 | 0.003 | 0.242 | 0.001 | 0.000 | 0.002 | 0.028 | 0.003 | 0.001 | 0.002 | 0.099 | 92.9 | 0.553 |
| 3.2 | 0.005 | 0.399 | 0.002 | 0.000 | 0.004 | 0.047 | 0.005 | 0.001 | 0.004 | 0.125 | 101 | 0.628 |
| 3.4 | 0.006 | 0.454 | 0.002 | 0.001 | 0.006 | 0.054 | 0.005 | 0.001 | 0.005 | 0.125 | 108 | 0.694 |
| 3.6 | 0.005 | 0.375 | 0.002 | 0.001 | 0.005 | 0.045 | 0.004 | 0.001 | 0.005 | 0.112 | 108 | 0.719 |
| 3.8 | 0.005 | 0.304 | 0.002 | 0.001 | 0.005 | 0.036 | 0.003 | 0.002 | 0.005 | 0.129 | 110 | 0.76 |
| 4.0 | 0.006 | 0.302 | 0.002 | 0.001 | 0.005 | 0.037 | 0.003 | 0.003 | 0.006 | 0.144 | 115 | 0.844 |
| 4.2 | 0.007 | 0.394 | 0.002 | 0.001 | 0.006 | 0.049 | 0.004 | 0.004 | 0.009 | 0.137 | 119 | 0.928 |
| 4.4 | 0.007 | 0.428 | 0.002 | 0.001 | 0.007 | 0.055 | 0.004 | 0.004 | 0.010 | 0.116 | 114 | 0.946 |
| 4.6 | 0.006 | 0.387 | 0.002 | 0.001 | 0.005 | 0.050 | 0.003 | 0.005 | 0.009 | 0.092 | 103 | 0.908 |
| 4.8 | 0.005 | 0.333 | 0.001 | 0.000 | 0.004 | 0.044 | 0.003 | 0.006 | 0.009 | 0.079 | 97.2 | 0.891 |
| 5.0 | 0.004 | 0.301 | 0.001 | 0.000 | 0.004 | 0.039 | 0.003 | 0.007 | 0.008 | 0.099 | 101 | 0.92 |
| 5.2 | 0.004 | 0.312 | 0.001 | 0.000 | 0.004 | 0.039 | 0.003 | 0.008 | 0.007 | 0.149 | 104 | 0.91 |
| 5.4 | 0.003 | 0.230 | 0.001 | 0.000 | 0.002 | 0.028 | 0.002 | 0.007 | 0.004 | 0.131 | 87.7 | 0.753 |
| 5.6 | 0.001 | 0.112 | 0.000 | 0.000 | 0.001 | 0.013 | 0.001 | 0.004 | 0.002 | 0.065 | 54.4 | 0.475 |
| 5.8 | 0.000 | 0.026 | 0.000 | 0.000 | 0.000 | 0.003 | 0.000 | 0.001 | 0.000 | 0.014 | 23.4 | 0.214 |
| 6.0 | 0.000 | 0.002 | 0.000 | 0.000 | 0.000 | 0.000 | 0.000 | 0.000 | 0.000 | 0.001 | 6.68 | 0.0644 |
| 6.6 | 0.000 | 0.000 | 0.000 | 0.000 | 0.000 | 0.000 | 0.000 | 0.000 | 0.000 | 0.000 | 5.04 | 0.0658 |
| 6.8 | 0.002 | 0.012 | 0.000 | 0.000 | 0.006 | 0.000 | 0.000 | 0.000 | 0.000 | 0.000 | 21.8 | 0.284 |
| 7.0 | 0.016 | 0.088 | 0.002 | 0.000 | 0.043 | 0.000 | 0.000 | 0.000 | 0.002 | 0.003 | 60 | 0.782 |
| 7.2 | 0.041 | 0.231 | 0.004 | 0.001 | 0.112 | 0.001 | 0.000 | 0.001 | 0.005 | 0.011 | 112 | 1.47 |
| 7.4 | 0.056 | 0.322 | 0.005 | 0.001 | 0.153 | 0.002 | 0.000 | 0.001 | 0.009 | 0.021 | 157 | 2.07 |
| 7.6 | 0.059 | 0.343 | 0.005 | 0.002 | 0.159 | 0.002 | 0.000 | 0.002 | 0.012 | 0.025 | 183 | 2.48 |
| 7.8 | 0.063 | 0.367 | 0.005 | 0.003 | 0.167 | 0.002 | 0.000 | 0.006 | 0.013 | 0.027 | 194 | 2.76 |
| 8.0 | 0.060 | 0.372 | 0.005 | 0.003 | 0.167 | 0.003 | 0.000 | 0.014 | 0.010 | 0.032 | 187 | 2.79 |
| 8.2 | 0.044 | 0.298 | 0.004 | 0.002 | 0.132 | 0.003 | 0.000 | 0.017 | 0.005 | 0.035 | 151 | 2.33 |
| 8.4 | 0.021 | 0.150 | 0.002 | 0.001 | 0.066 | 0.001 | 0.000 | 0.011 | 0.002 | 0.022 | 93.5 | 1.49 |
| 8.6 | 0.006 | 0.041 | 0.000 | 0.000 | 0.018 | 0.000 | 0.000 | 0.004 | 0.000 | 0.006 | 42.1 | 0.687 |
| 8.8 | 0.001 | 0.006 | 0.000 | 0.000 | 0.003 | 0.000 | 0.000 | 0.001 | 0.000 | 0.001 | 13.3 | 0.224 |
| 9.0 | 0.000 | 0.000 | 0.000 | 0.000 | 0.000 | 0.000 | 0.000 | 0.000 | 0.000 | 0.000 | 2.88 | 0.0504 |
| 9.8 | 0.002 | 0.002 | 0.000 | 0.001 | 0.000 | 0.000 | 0.000 | 0.000 | 0.000 | 0.000 | 26.5 | 0.665 |
| 10.0 | 0.024 | 0.026 | 0.001 | 0.018 | 0.000 | 0.000 | 0.000 | 0.000 | 0.001 | 0.002 | 81.7 | 2.05 |
| 10.2 | 0.079 | 0.089 | 0.002 | 0.061 | 0.002 | 0.000 | 0.000 | 0.002 | 0.004 | 0.007 | 160 | 4.02 |
| 10.4 | 0.114 | 0.131 | 0.003 | 0.090 | 0.003 | 0.000 | 0.000 | 0.003 | 0.006 | 0.013 | 211 | 5.3 |
| 10.6 | 0.094 | 0.113 | 0.002 | 0.076 | 0.004 | 0.000 | 0.000 | 0.005 | 0.006 | 0.011 | 196 | 4.98 |
| 10.8 | 0.052 | 0.066 | 0.001 | 0.044 | 0.002 | 0.000 | 0.000 | 0.005 | 0.003 | 0.004 | 138 | 3.56 |
| 11.0 | 0.025 | 0.035 | 0.001 | 0.023 | 0.001 | 0.000 | 0.000 | 0.004 | 0.001 | 0.001 | 80.9 | 2.14 |
| 11.2 | 0.014 | 0.020 | 0.000 | 0.014 | 0.001 | 0.000 | 0.000 | 0.003 | 0.000 | 0.000 | 43.2 | 1.17 |
| 11.4 | 0.006 | 0.008 | 0.000 | 0.006 | 0.000 | 0.000 | 0.000 | 0.001 | 0.000 | 0.000 | 20.6 | 0.569 |
| 11.6 | 0.001 | 0.002 | 0.000 | 0.001 | 0.000 | 0.000 | 0.000 | 0.000 | 0.000 | 0.000 | 7.67 | 0.215 |
| 20.2 | 0.001 | 0.000 | 0.000 | 0.000 | 0.000 | 0.000 | 0.000 | 0.000 | 0.000 | 0.000 | 58.5 | 1.09 |
| 20.4 | 0.054 | 0.003 | 0.000 | 0.000 | 0.012 | 0.004 | 0.000 | 0.000 | 0.000 | 0.000 | 256 | 4.8 |
| 20.6 | 0.480 | 0.030 | 0.002 | 0.000 | 0.108 | 0.031 | 0.004 | 0.000 | 0.002 | 0.002 | 665 | 12.4 |
| 20.8 | 1.178 | 0.072 | 0.006 | 0.000 | 0.270 | 0.075 | 0.009 | 0.002 | 0.005 | 0.005 | 1050 | 19.6 |
| 21.0 | 1.096 | 0.067 | 0.005 | 0.000 | 0.257 | 0.069 | 0.008 | 0.004 | 0.005 | 0.004 | 1030 | 19.3 |
| 21.2 | 0.449 | 0.027 | 0.002 | 0.000 | 0.107 | 0.028 | 0.003 | 0.003 | 0.002 | 0.001 | 637 | 12 |
| 21.4 | 0.061 | 0.004 | 0.000 | 0.000 | 0.015 | 0.004 | 0.000 | 0.000 | 0.000 | 0.000 | 247 | 4.64 |
| 21.6 | 0.002 | 0.000 | 0.000 | 0.000 | 0.000 | 0.000 | 0.000 | 0.000 | 0.000 | 0.000 | 58.7 | 1.1 |
| 24.6 | 0.002 | 0.000 | 0.000 | 0.002 | 0.000 | 0.000 | 0.000 | 0.000 | 0.000 | 0.000 | 72.2 | 1.93 |
| 24.8 | 0.056 | 0.010 | 0.001 | 0.049 | 0.000 | 0.000 | 0.002 | 0.000 | 0.000 | 0.000 | 240 | 6.4 |
| 25.0 | 0.283 | 0.050 | 0.005 | 0.244 | 0.000 | 0.000 | 0.010 | 0.000 | 0.001 | 0.001 | 446 | 11.9 |
| 25.2 | 0.311 | 0.054 | 0.005 | 0.267 | 0.000 | 0.000 | 0.011 | 0.001 | 0.001 | 0.001 | 464 | 12.4 |
| 25.4 | 0.081 | 0.014 | 0.001 | 0.069 | 0.000 | 0.000 | 0.003 | 0.000 | 0.000 | 0.000 | 272 | 7.26 |
| 25.6 | 0.005 | 0.001 | 0.000 | 0.004 | 0.000 | 0.000 | 0.000 | 0.000 | 0.000 | 0.000 | 90.5 | 2.41 |

The peaks at 1.5 keV are below. A peak's place in LAK is the energy that has the same share of the electrons above it.

| Phase | Binding energy (eV) | In LAK (eV) | Height (b/eV per atom) | Made of |
| --- | --- | --- | --- | --- |
| CoSO4 | 0.3 ± <0.1 | 0.3 | 205 | Co d 94% |
| CoSO4 | 2.1 ± 0.2 | 2.3 | 235 | Co d 79%, O p 15% |
| CoSO4 | 4.2 ± 0.1 | 4.3 | 119 | Co d 57%, O p 26% |
| CoSO4 | 7.8 ± 0.2 | 8.0 | 194 | S p 34%, O s 34%, O p 15% |
| CoSO4 | 10.5 ± 0.3 | 10.8 | 211 | O s 47%, S s 42% |
| CoSO4 | 20.9 ± 0.6 | 21.5 | 1100 | O s 91% |
| CoSO4 | 25.1 ± 0.5 | 25.6 | 489 | O s 50%, S s 49% |

### N2, a competing phase

In r²SCAN, on a 5×5×5 mesh, the highest filled level is at -6.0426 eV. The settings and the last cycles are below, and then, as a sample of VASP's projections, those of the highest filled band at the first k-point. The atoms are 8 N, in that order.

```
ENCUT = 500
ISMEAR = 0
SIGMA = 0.03
METAGGA = R2SCAN
LORBIT = 1
RWIGS = 0.85

       N       E                     dE             d eps       ncg     rms          rms(c)
DAV:   7    -0.736227744419E+02    0.10762E-04   -0.84490E-07   592   0.994E-03    0.618E-04
DAV:   8    -0.736227724502E+02    0.19917E-05   -0.21395E-07   528   0.653E-03
   1 F= -.73622772E+02 E0= -.73622772E+02  d E =-.103736E-27

band    20 # energy   -6.07430325 # occ.  2.00000000
ion      s     py     pz     px    dxy    dyz    dz2    dxz  x2-y2    tot
    1  0.010  0.030  0.029  0.027  0.000  0.001  0.000  0.001  0.000  0.097
    2  0.010  0.029  0.028  0.027  0.000  0.001  0.000  0.001  0.000  0.096
    3  0.010  0.029  0.028  0.027  0.000  0.001  0.000  0.001  0.000  0.096
    4  0.010  0.029  0.028  0.027  0.000  0.001  0.000  0.001  0.000  0.095
    5  0.010  0.030  0.029  0.027  0.000  0.001  0.000  0.001  0.000  0.097
    6  0.010  0.029  0.028  0.027  0.000  0.001  0.000  0.001  0.000  0.096
    7  0.010  0.029  0.028  0.027  0.000  0.001  0.000  0.001  0.000  0.096
    8  0.010  0.029  0.028  0.027  0.000  0.001  0.000  0.001  0.000  0.095
tot    0.078  0.235  0.227  0.216  0.004  0.005  0.000  0.004  0.000  0.769
```

In LAK, on a 5×5×5 mesh, the highest filled level is at -6.1305 eV. The settings and the last cycles are below, and then, as a sample of VASP's projections, those of the highest filled band at the first k-point. The atoms are 8 N, in that order.

```
ENCUT = 500
ISMEAR = 0
SIGMA = 0.03
METAGGA = LAK
LORBIT = 1
RWIGS = 0.85

       N       E                     dE             d eps       ncg     rms          rms(c)
DAV:   9    -0.671879057877E+02    0.16019E-04   -0.36406E-07   472   0.677E-03    0.773E-04
DAV:  10    -0.671879119861E+02   -0.61984E-05   -0.22096E-07   472   0.498E-03
   1 F= -.67187912E+02 E0= -.67187912E+02  d E =-.392183E-14

band    20 # energy   -6.16515535 # occ.  2.00000000
ion      s     py     pz     px    dxy    dyz    dz2    dxz  x2-y2    tot
    1  0.010  0.027  0.029  0.028  0.001  0.000  0.000  0.001  0.000  0.096
    2  0.010  0.027  0.029  0.028  0.001  0.000  0.000  0.001  0.000  0.096
    3  0.010  0.027  0.029  0.028  0.001  0.000  0.000  0.001  0.000  0.096
    4  0.010  0.027  0.029  0.028  0.001  0.000  0.000  0.001  0.000  0.096
    5  0.010  0.027  0.029  0.028  0.001  0.000  0.000  0.001  0.000  0.096
    6  0.010  0.027  0.029  0.028  0.001  0.000  0.000  0.001  0.000  0.096
    7  0.010  0.027  0.029  0.028  0.001  0.000  0.000  0.001  0.000  0.096
    8  0.010  0.027  0.029  0.028  0.001  0.000  0.000  0.001  0.000  0.096
tot    0.076  0.217  0.235  0.228  0.004  0.004  0.000  0.005  0.000  0.769
```

The filled states of r²SCAN, per eV and atom, summed from VASP's projections with a Gaussian of standard deviation 0.15 eV, and the two spectra in barns per eV and atom, are below. Rows with next to no filled states are left out.

| Binding energy (eV) | N s | N p | N d | At 1.5 keV | At 6 keV |
| --- | --- | --- | --- | --- | --- |
| -0.4 | 0.001 | 0.010 | 0.000 | 15.9 | 0.212 |
| -0.2 | 0.025 | 0.231 | 0.005 | 51.8 | 0.689 |
| 0.0 | 0.113 | 1.060 | 0.021 | 97.1 | 1.28 |
| 0.2 | 0.127 | 1.257 | 0.027 | 107 | 1.41 |
| 0.4 | 0.054 | 0.585 | 0.013 | 73.8 | 0.958 |
| 0.6 | 0.014 | 0.183 | 0.005 | 34.8 | 0.436 |
| 0.8 | 0.004 | 0.067 | 0.002 | 18.2 | 0.179 |
| 1.0 | 0.002 | 0.259 | 0.010 | 27.4 | 0.171 |
| 1.2 | 0.005 | 1.308 | 0.052 | 53.7 | 0.312 |
| 1.4 | 0.013 | 1.962 | 0.076 | 76 | 0.469 |
| 1.6 | 0.023 | 1.826 | 0.069 | 76 | 0.504 |
| 1.8 | 0.016 | 1.087 | 0.041 | 52.8 | 0.368 |
| 2.0 | 0.003 | 0.201 | 0.007 | 23.8 | 0.169 |
| 2.2 | 0.000 | 0.008 | 0.000 | 6.54 | 0.0466 |
| 3.2 | 0.000 | 0.000 | 0.000 | 29.5 | 0.519 |
| 3.4 | 0.029 | 0.009 | 0.000 | 145 | 2.54 |
| 3.6 | 0.408 | 0.135 | 0.004 | 393 | 6.91 |
| 3.8 | 1.236 | 0.413 | 0.011 | 589 | 10.4 |
| 4.0 | 0.737 | 0.247 | 0.006 | 486 | 8.56 |
| 4.2 | 0.081 | 0.027 | 0.001 | 220 | 3.87 |
| 4.4 | 0.002 | 0.001 | 0.000 | 54.5 | 0.958 |
| 18.6 | 0.002 | 0.001 | 0.000 | 86.4 | 1.52 |
| 18.8 | 0.127 | 0.052 | 0.006 | 348 | 6.1 |
| 19.0 | 1.176 | 0.484 | 0.057 | 757 | 13.3 |
| 19.2 | 1.883 | 0.774 | 0.091 | 892 | 15.6 |
| 19.4 | 0.522 | 0.214 | 0.025 | 570 | 9.99 |
| 19.6 | 0.025 | 0.010 | 0.001 | 197 | 3.46 |

The peaks at 1.5 keV are below. A peak's place in LAK is the energy that has the same share of the electrons above it.

| Phase | Binding energy (eV) | In LAK (eV) | Height (b/eV per atom) | Made of |
| --- | --- | --- | --- | --- |
| N2 | 0.1 ± <0.1 | 0.1 | 109 | N s 65%, N p 35% |
| N2 | 1.5 ± <0.1 | 1.5 | 79.4 | N p 85%, N s 15% |
| N2 | 3.8 ± 0.2 | 4.0 | 589 | N s 98% |
| N2 | 19.2 ± 0.4 | 19.6 | 892 | N s 98% |

### S, a competing phase

In r²SCAN, on a 4×4×3 mesh, the highest filled level is at 2.4832 eV. The settings and the last cycles are below, and then, as a sample of VASP's projections, those of the highest filled band at the first k-point. The atoms are 32 S, in that order.

```
ENCUT = 500
ISMEAR = 0
SIGMA = 0.03
METAGGA = R2SCAN
LORBIT = 1
RWIGS = 1.1

       N       E                     dE             d eps       ncg     rms          rms(c)
DAV:   5    -0.255742458826E+03   -0.43303E-04   -0.11902E-03  5852   0.852E-02    0.113E-01
DAV:   6    -0.255742461450E+03   -0.26243E-05   -0.11508E-04  4236   0.301E-02
   1 F= -.25574246E+03 E0= -.25574246E+03  d E =-.657138E-17

band    96 # energy    2.48321725 # occ.  2.00000000
ion      s     py     pz     px    dxy    dyz    dz2    dxz  x2-y2    tot
    1  0.001  0.005  0.001  0.013  0.000  0.000  0.000  0.000  0.000  0.020
    2  0.001  0.005  0.001  0.013  0.000  0.000  0.000  0.000  0.000  0.020
    3  0.001  0.005  0.001  0.013  0.000  0.000  0.000  0.000  0.000  0.020
    4  0.001  0.005  0.001  0.013  0.000  0.000  0.000  0.000  0.000  0.020
    5  0.001  0.005  0.001  0.013  0.000  0.000  0.000  0.000  0.000  0.020
    6  0.001  0.005  0.001  0.013  0.000  0.000  0.000  0.000  0.000  0.020
    7  0.001  0.005  0.001  0.013  0.000  0.000  0.000  0.000  0.000  0.020
    8  0.001  0.005  0.001  0.013  0.000  0.000  0.000  0.000  0.000  0.020
    9  0.001  0.004  0.000  0.012  0.000  0.000  0.001  0.000  0.000  0.017
   10  0.001  0.004  0.000  0.012  0.000  0.000  0.001  0.000  0.000  0.017
   11  0.001  0.004  0.000  0.012  0.000  0.000  0.001  0.000  0.000  0.017
   12  0.001  0.004  0.000  0.012  0.000  0.000  0.001  0.000  0.000  0.017
   13  0.001  0.004  0.000  0.012  0.000  0.000  0.001  0.000  0.000  0.017
   14  0.001  0.004  0.000  0.012  0.000  0.000  0.001  0.000  0.000  0.017
   15  0.001  0.004  0.000  0.012  0.000  0.000  0.001  0.000  0.000  0.017
   16  0.001  0.004  0.000  0.012  0.000  0.000  0.001  0.000  0.000  0.017
   17  0.000  0.006  0.000  0.013  0.000  0.000  0.001  0.000  0.000  0.020
   18  0.000  0.006  0.000  0.013  0.000  0.000  0.001  0.000  0.000  0.020
   19  0.000  0.006  0.000  0.013  0.000  0.000  0.001  0.000  0.000  0.020
   20  0.000  0.006  0.000  0.013  0.000  0.000  0.001  0.000  0.000  0.020
   21  0.000  0.006  0.000  0.013  0.000  0.000  0.001  0.000  0.000  0.020
   22  0.000  0.006  0.000  0.013  0.000  0.000  0.001  0.000  0.000  0.020
   23  0.000  0.006  0.000  0.013  0.000  0.000  0.001  0.000  0.000  0.020
   24  0.000  0.006  0.000  0.013  0.000  0.000  0.001  0.000  0.000  0.020
   25  0.001  0.006  0.000  0.014  0.000  0.000  0.000  0.000  0.000  0.023
   26  0.001  0.006  0.000  0.014  0.000  0.000  0.000  0.000  0.000  0.023
   27  0.001  0.006  0.000  0.014  0.000  0.000  0.000  0.000  0.000  0.023
   28  0.001  0.006  0.000  0.014  0.000  0.000  0.000  0.000  0.000  0.023
   29  0.001  0.006  0.000  0.014  0.000  0.000  0.000  0.000  0.000  0.023
   30  0.001  0.006  0.000  0.014  0.000  0.000  0.000  0.000  0.000  0.023
   31  0.001  0.006  0.000  0.014  0.000  0.000  0.000  0.000  0.000  0.023
   32  0.001  0.006  0.000  0.014  0.000  0.000  0.000  0.000  0.000  0.023
tot    0.023  0.171  0.011  0.410  0.005  0.005  0.011  0.004  0.001  0.641
```

In LAK, on a 4×4×3 mesh, the highest filled level is at 2.4249 eV. The settings and the last cycles are below, and then, as a sample of VASP's projections, those of the highest filled band at the first k-point. The atoms are 32 S, in that order.

```
ENCUT = 500
ISMEAR = 0
SIGMA = 0.03
METAGGA = LAK
LORBIT = 1
RWIGS = 1.1

       N       E                     dE             d eps       ncg     rms          rms(c)
DAV:   7    -0.670877063892E+02   -0.61453E-04   -0.16032E-04  4564   0.361E-02    0.196E-02
DAV:   8    -0.670876995270E+02    0.68622E-05   -0.13932E-05  2804   0.123E-02
   1 F= -.67087700E+02 E0= -.67087700E+02  d E =-.283139E-12

band    96 # energy    2.42490372 # occ.  2.00000000
ion      s     py     pz     px    dxy    dyz    dz2    dxz  x2-y2    tot
    1  0.001  0.005  0.001  0.013  0.000  0.000  0.000  0.000  0.000  0.020
    2  0.001  0.005  0.001  0.013  0.000  0.000  0.000  0.000  0.000  0.020
    3  0.001  0.005  0.001  0.013  0.000  0.000  0.000  0.000  0.000  0.020
    4  0.001  0.005  0.001  0.013  0.000  0.000  0.000  0.000  0.000  0.020
    5  0.001  0.005  0.001  0.013  0.000  0.000  0.000  0.000  0.000  0.020
    6  0.001  0.005  0.001  0.013  0.000  0.000  0.000  0.000  0.000  0.020
    7  0.001  0.005  0.001  0.013  0.000  0.000  0.000  0.000  0.000  0.020
    8  0.001  0.005  0.001  0.013  0.000  0.000  0.000  0.000  0.000  0.020
    9  0.001  0.004  0.000  0.011  0.000  0.000  0.001  0.000  0.000  0.017
   10  0.001  0.004  0.000  0.011  0.000  0.000  0.001  0.000  0.000  0.017
   11  0.001  0.004  0.000  0.011  0.000  0.000  0.001  0.000  0.000  0.017
   12  0.001  0.004  0.000  0.011  0.000  0.000  0.001  0.000  0.000  0.017
   13  0.001  0.004  0.000  0.011  0.000  0.000  0.001  0.000  0.000  0.017
   14  0.001  0.004  0.000  0.011  0.000  0.000  0.001  0.000  0.000  0.017
   15  0.001  0.004  0.000  0.011  0.000  0.000  0.001  0.000  0.000  0.017
   16  0.001  0.004  0.000  0.011  0.000  0.000  0.001  0.000  0.000  0.017
   17  0.000  0.006  0.000  0.013  0.000  0.000  0.001  0.000  0.000  0.020
   18  0.000  0.006  0.000  0.013  0.000  0.000  0.001  0.000  0.000  0.020
   19  0.000  0.006  0.000  0.013  0.000  0.000  0.001  0.000  0.000  0.020
   20  0.000  0.006  0.000  0.013  0.000  0.000  0.001  0.000  0.000  0.020
   21  0.000  0.006  0.000  0.013  0.000  0.000  0.001  0.000  0.000  0.020
   22  0.000  0.006  0.000  0.013  0.000  0.000  0.001  0.000  0.000  0.020
   23  0.000  0.006  0.000  0.013  0.000  0.000  0.001  0.000  0.000  0.020
   24  0.000  0.006  0.000  0.013  0.000  0.000  0.001  0.000  0.000  0.020
   25  0.001  0.006  0.000  0.014  0.000  0.000  0.000  0.000  0.000  0.022
   26  0.001  0.006  0.000  0.014  0.000  0.000  0.000  0.000  0.000  0.022
   27  0.001  0.006  0.000  0.014  0.000  0.000  0.000  0.000  0.000  0.022
   28  0.001  0.006  0.000  0.014  0.000  0.000  0.000  0.000  0.000  0.022
   29  0.001  0.006  0.000  0.014  0.000  0.000  0.000  0.000  0.000  0.022
   30  0.001  0.006  0.000  0.014  0.000  0.000  0.000  0.000  0.000  0.022
   31  0.001  0.006  0.000  0.014  0.000  0.000  0.000  0.000  0.000  0.022
   32  0.001  0.006  0.000  0.014  0.000  0.000  0.000  0.000  0.000  0.022
tot    0.023  0.170  0.011  0.409  0.005  0.005  0.011  0.004  0.001  0.639
```

The filled states of r²SCAN, per eV and atom, summed from VASP's projections with a Gaussian of standard deviation 0.15 eV, and the two spectra in barns per eV and atom, are below. Rows with next to no filled states are left out.

| Binding energy (eV) | S s | S p | S d | At 1.5 keV | At 6 keV |
| --- | --- | --- | --- | --- | --- |
| -0.2 | 0.000 | 0.006 | 0.000 | 10.6 | 0.127 |
| 0.0 | 0.002 | 0.050 | 0.002 | 29.6 | 0.354 |
| 0.2 | 0.005 | 0.134 | 0.006 | 58.7 | 0.703 |
| 0.4 | 0.006 | 0.165 | 0.008 | 105 | 1.26 |
| 0.6 | 0.012 | 0.350 | 0.017 | 187 | 2.23 |
| 0.8 | 0.024 | 0.723 | 0.035 | 285 | 3.39 |
| 1.0 | 0.028 | 0.852 | 0.040 | 340 | 4.04 |
| 1.2 | 0.025 | 0.764 | 0.034 | 335 | 3.97 |
| 1.4 | 0.022 | 0.659 | 0.026 | 293 | 3.49 |
| 1.6 | 0.020 | 0.544 | 0.021 | 233 | 2.8 |
| 1.8 | 0.013 | 0.352 | 0.013 | 155 | 1.87 |
| 2.0 | 0.004 | 0.110 | 0.004 | 77.1 | 0.935 |
| 2.2 | 0.000 | 0.014 | 0.001 | 30.8 | 0.384 |
| 2.4 | 0.002 | 0.021 | 0.002 | 24.1 | 0.34 |
| 2.6 | 0.007 | 0.079 | 0.006 | 42.4 | 0.645 |
| 2.8 | 0.013 | 0.131 | 0.009 | 67.5 | 1.08 |
| 3.0 | 0.023 | 0.170 | 0.012 | 85.8 | 1.41 |
| 3.2 | 0.021 | 0.146 | 0.009 | 98.9 | 1.61 |
| 3.4 | 0.018 | 0.185 | 0.006 | 130 | 2.06 |
| 3.6 | 0.037 | 0.374 | 0.009 | 187 | 2.92 |
| 3.8 | 0.053 | 0.469 | 0.011 | 237 | 3.75 |
| 4.0 | 0.057 | 0.482 | 0.011 | 257 | 4.11 |
| 4.2 | 0.056 | 0.487 | 0.011 | 242 | 3.85 |
| 4.4 | 0.039 | 0.368 | 0.008 | 193 | 3.04 |
| 4.6 | 0.020 | 0.210 | 0.005 | 139 | 2.11 |
| 4.8 | 0.015 | 0.191 | 0.005 | 106 | 1.56 |
| 5.0 | 0.014 | 0.192 | 0.005 | 91.7 | 1.34 |
| 5.2 | 0.011 | 0.130 | 0.003 | 90.7 | 1.42 |
| 5.4 | 0.025 | 0.167 | 0.004 | 113 | 1.93 |
| 5.6 | 0.045 | 0.263 | 0.006 | 150 | 2.64 |
| 5.8 | 0.049 | 0.313 | 0.007 | 172 | 3 |
| 6.0 | 0.045 | 0.313 | 0.007 | 164 | 2.77 |
| 6.2 | 0.026 | 0.211 | 0.005 | 142 | 2.15 |
| 6.4 | 0.006 | 0.272 | 0.013 | 131 | 1.63 |
| 6.6 | 0.002 | 0.399 | 0.022 | 115 | 1.24 |
| 6.8 | 0.001 | 0.136 | 0.007 | 70.8 | 0.719 |
| 7.0 | 0.000 | 0.009 | 0.001 | 25.7 | 0.256 |
| 8.2 | 0.002 | 0.000 | 0.000 | 27 | 0.902 |
| 8.4 | 0.038 | 0.004 | 0.000 | 89 | 2.97 |
| 8.6 | 0.166 | 0.018 | 0.001 | 177 | 5.91 |
| 8.8 | 0.215 | 0.024 | 0.001 | 231 | 7.71 |
| 9.0 | 0.189 | 0.024 | 0.001 | 217 | 7.22 |
| 9.2 | 0.126 | 0.017 | 0.000 | 151 | 5.03 |
| 9.4 | 0.035 | 0.005 | 0.000 | 74 | 2.46 |
| 9.6 | 0.003 | 0.000 | 0.000 | 23.4 | 0.776 |
| 10.4 | 0.001 | 0.000 | 0.000 | 47 | 1.51 |
| 10.6 | 0.041 | 0.012 | 0.001 | 192 | 6.17 |
| 10.8 | 0.349 | 0.098 | 0.011 | 440 | 14.1 |
| 11.0 | 0.663 | 0.185 | 0.020 | 567 | 18.3 |
| 11.2 | 0.297 | 0.082 | 0.009 | 413 | 13.3 |
| 11.4 | 0.031 | 0.009 | 0.001 | 170 | 5.48 |
| 11.6 | 0.001 | 0.000 | 0.000 | 39.6 | 1.27 |
| 13.6 | 0.016 | 0.003 | 0.000 | 143 | 4.68 |
| 13.8 | 0.236 | 0.044 | 0.006 | 389 | 12.8 |
| 14.0 | 0.710 | 0.132 | 0.018 | 590 | 19.4 |
| 14.2 | 0.454 | 0.084 | 0.012 | 498 | 16.3 |
| 14.4 | 0.061 | 0.011 | 0.002 | 234 | 7.67 |
| 14.6 | 0.002 | 0.000 | 0.000 | 60.9 | 2 |
| 15.8 | 0.007 | 0.001 | 0.000 | 109 | 3.64 |
| 16.0 | 0.159 | 0.016 | 0.003 | 338 | 11.3 |
| 16.2 | 0.676 | 0.067 | 0.011 | 585 | 19.6 |
| 16.4 | 0.605 | 0.060 | 0.009 | 567 | 19 |
| 16.6 | 0.121 | 0.012 | 0.002 | 337 | 11.3 |
| 16.8 | 0.044 | 0.003 | 0.000 | 221 | 7.41 |
| 17.0 | 0.267 | 0.020 | 0.003 | 282 | 9.5 |
| 17.2 | 0.371 | 0.027 | 0.004 | 305 | 10.3 |
| 17.4 | 0.111 | 0.008 | 0.001 | 192 | 6.47 |
| 17.6 | 0.008 | 0.001 | 0.000 | 67.8 | 2.28 |

The peaks at 1.5 keV are below. A peak's place in LAK is the energy that has the same share of the electrons above it.

| Phase | Binding energy (eV) | In LAK (eV) | Height (b/eV per atom) | Made of |
| --- | --- | --- | --- | --- |
| S | 1.1 ± <0.1 | 1.1 | 344 | S p 91% |
| S | 4.0 ± <0.1 | 4.0 | 257 | S p 74%, S s 26% |
| S | 5.8 ± <0.1 | 5.8 | 172 | S p 68%, S s 32% |
| S | 8.9 ± <0.1 | 8.9 | 232 | S s 96% |
| S | 11.0 ± 0.1 | 11.1 | 567 | S s 92% |
| S | 14.0 ± 0.1 | 14.1 | 590 | S s 94% |
| S | 16.3 ± 0.1 | 16.4 | 618 | S s 97% |
| S | 17.1 ± 0.1 | 17.2 | 311 | S s 98% |

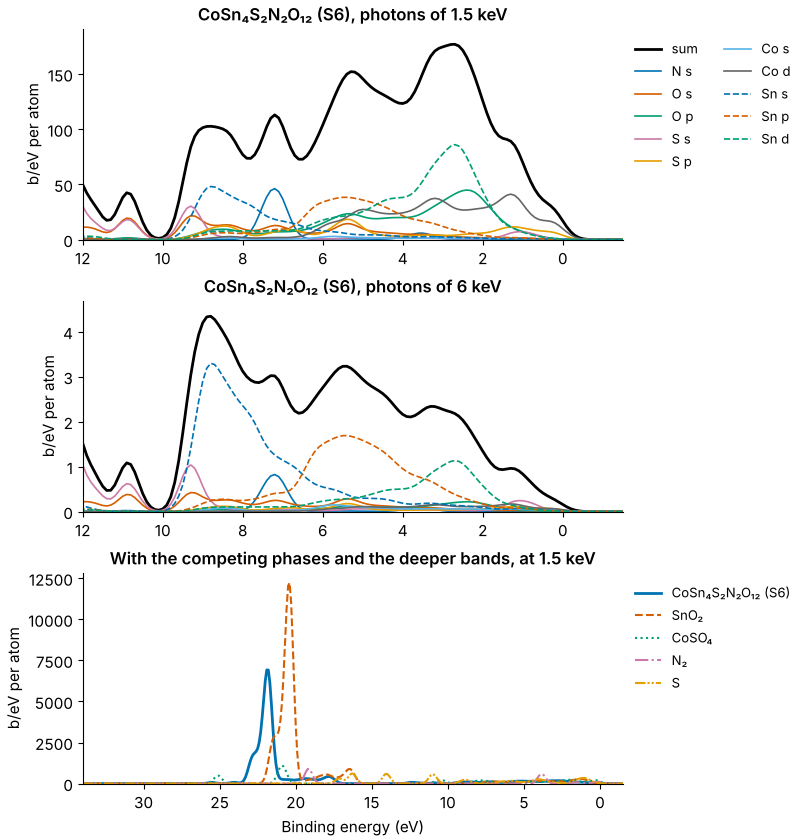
The valence photoemission of CoSn4S2N2O12 (S6) in r²SCAN+U without spin–orbit coupling, by orbital at two photon energies, and beside its competing phases. Each crystal's energies are counted from its own valence top, or Fermi level if it has no gap, and lines are drawn 0.6 eV wide. The first two panels are scaled to the upper band, so a deeper peak may run off them.

### Wall times

Each is the whole time from the start to the converged result. Like runs can differ several times over from one machine to another.

```
VASP, r²SCAN+U, valence states, CoSn4S2N2O12 (S6), 42 atoms, 500 eV, 6×5×2 k-points: 102.8 min on 16 virtual CPU cores (AMD EPYC)
VASP, LAK+U, valence states, CoSn4S2N2O12 (S6), 42 atoms, 500 eV, 6×5×2 k-points: 223.9 min on 16 virtual CPU cores (AMD EPYC)
VASP, r²SCAN, valence states, SnO2, 6 atoms, 500 eV, 9×6×6 k-points: 1.2 min on 16 virtual CPU cores (AMD EPYC)
VASP, LAK, valence states, SnO2, 6 atoms, 500 eV, 9×6×6 k-points: 0.70 min on 16 virtual CPU cores (AMD EPYC)
VASP, r²SCAN+U, valence states, CoSO4, 12 atoms, 500 eV, 6×6×4 k-points: 2.5 min on 16 virtual CPU cores (AMD EPYC)
VASP, LAK+U, valence states, CoSO4, 12 atoms, 500 eV, 6×6×4 k-points: 2.2 min on 16 virtual CPU cores (AMD EPYC)
VASP, r²SCAN, valence states, N2, 8 atoms, 500 eV, 5×5×5 k-points: 0.27 min on 16 virtual CPU cores (AMD EPYC)
VASP, LAK, valence states, N2, 8 atoms, 500 eV, 5×5×5 k-points: 0.67 min on 16 virtual CPU cores (AMD EPYC)
VASP, r²SCAN, valence states, S, 32 atoms, 500 eV, 4×4×3 k-points: 4.3 min on 16 virtual CPU cores (Intel(R) Xeon(R) Processor @ 2.80GHz)
VASP, LAK, valence states, S, 32 atoms, 500 eV, 4×4×3 k-points: 3.9 min on 16 virtual CPU cores (Intel(R) Xeon(R) Processor @ 2.80GHz)
```

## Surface energies, cleavage and equilibrium shape of CoSn₄S₂N₂O₁₂, polymorph S6

### Set-up

The slabs are cut from polymorph S6, as DFT relaxed it. Some spins start up and the others down, as in the lowest order that fits the crystal's cell. No other order or filling of the orbitals was tried in the slabs. U is 2.4 eV on Co, as calculated for this crystal. The crystal's cell and atoms were relaxed without U, and are kept. Miller indices refer to the conventional P1 cell with a = 4.677, b = 6.416 and c = 19.920 Å, α = 80.8°, β = 88.1° and γ = 90.0°.

A face's energy γ is what it costs to make a unit of its area, found from a slab with two faces: γ = (E_slab − N e_crystal)/2A, where the slab has N atoms and A is the area of one side. It sets which faces a crystal shows, where it cleaves, and how much small particles or thin films pay for their surface.

The many faces and cuts are ranked first in PET-OMat, an open machine-learned potential trained on PBE and PBE+U, with the D3 dispersion correction added. D3 alone treats Co as Cu. The faces tried are the lattice's densest planes and those whose planes of atoms lie furthest apart. Each is cut between every two planes of atoms, through a plane whose atoms can be shared between the two sides, and along the path that breaks the weakest bonds, which needn't be flat. Every slab has the crystal's own composition. The lowest cuts are relaxed with their middle held, first in their own symmetry and then after a random shake of 0.1 Å.

### The ranking in PET-OMat

| Face | Spacing of lattice planes (Å) | Widest empty space between planes of atoms (Å) | Faces of its kind, with their opposites |
| --- | --- | --- | --- |
| (001) | 19.65 | 1.94 | 2 |
| (010) | 6.33 | 0.36 | 2 |
| (011) | 6.33 | 0.36 | 2 |
| (0 1 −1) | 5.76 | 0.34 | 2 |
| (012) | 5.76 | 0.34 | 2 |
| (0 1 −2) | 4.97 | 0.30 | 2 |
| (013) | 4.97 | 0.30 | 2 |
| (100) | 4.67 | 0.74 | 2 |
| (101) | 4.58 | 0.72 | 2 |
| (1 0 −1) | 4.51 | 0.52 | 2 |
| (021) | 3.21 | 0.70 | 2 |
| (1 0 −2) | 4.17 | 0.56 | 2 |

For the cuts that were relaxed the program returned the following, with energies in J/m². Each relaxation has at most 90 steps, and a shake is kept only if it gains over 0.02 J/m² and 4%. A result is rejected if an atom moves over 3 Å, atoms come too close, the slab swells by 2.4 Å or its surface energy falls below −0.03 J/m², which may also drop a real reconstruction. Broken bonds are counted for one surface cell, whose area is given. A bond's cutoff is put in the widest gap among that pair's distances in the crystal, between 1.15 and 1.4 times the shortest, which gives 2.41 Å for Co–O, 1.40 Å for N–N, 2.79 Å for S–Co, 1.84 Å for S–O, 3.12 Å for S–Sn and 2.63 Å for Sn–O.

| Face | Atoms | Area (Å²) | Like sides | Broken bonds | Largest move (Å) | As cut | Relaxed | Shaken |
| --- | --- | --- | --- | --- | --- | --- | --- | --- |
| (001) | 42 | 30.0 | no | none | 0.61 | 0.061 | −0.030 (cut to 15 steps, as more were rejected) | rejected |
| (001) | 84 | 60.0 | no | none | 0.65 | 0.067 | −0.005 (cut to 15 steps, as more were rejected) | rejected |
| (001) | 84 | 60.0 | no | none | 0.70 | 0.067 | 0.002 (cut to 15 steps, as more were rejected) | rejected |
| (001) | 84 | 60.0 | no | none | 0.69 | 0.065 | 0.004 (cut to 15 steps, as more were rejected) | rejected |
| (100) | 84 | 126.2 | no | 1 S–O, 6 Sn–O, 1 S–Sn, 2 Co–O | 1.03 | 1.073 | 0.675 | 0.675 |
| (1 0 −2) | 126 | 141.5 | no | 6 Sn–O, 1 S–O, 1 S–Sn, 2 Co–O | 1.25 | 1.101 | 0.713 | 0.710 |
| (100) | 84 | 126.2 | no | 1 S–Sn, 8 Sn–O, 2 Co–O | 1.02 | 1.195 | 0.733 | 0.733 |
| (1 0 −2) | 126 | 141.5 | no | 8 Sn–O, 1 S–Sn, 2 Co–O | 1.01 | 1.196 | 0.758 | 0.757 |
| (101) | 84 | 128.7 | no | 1 S–Sn, 6 Sn–O, 2 Co–O, 1 S–O | 1.12 | 1.058 | 0.758 | 0.758 |
| (1 0 −2) | 126 | 141.5 | no | 2 S–O, 1 Co–O, 9 Sn–O, 1 S–Sn | 1.24 | 1.452 | 0.781 | 0.762 |
| (101) | 84 | 128.7 | no | 1 S–Sn, 8 Sn–O, 2 Co–O | 0.99 | 1.158 | 0.786 | 0.786 |
| (1 0 −1) | 84 | 130.7 | no | 6 Sn–O, 1 S–Sn, 1 S–O, 2 Co–O | 1.04 | 1.175 | 0.794 | 0.794 |
| (010) | 84 | 93.1 | no | 8 Sn–O, 1 S–Co | 1.04 | 1.423 | 0.800 | 0.800 |
| (012) | 84 | 102.4 | no | 1 S–Co, 8 Sn–O | 1.81 | 1.298 | 0.803 | 0.801 |
| (0 1 −1) | 84 | 102.3 | no | 8 Sn–O, 1 S–Co | 1.81 | 1.300 | 0.805 | 0.804 |
| (011) | 84 | 93.1 | no | 1 S–Co, 8 Sn–O | 1.03 | 1.424 | 0.806 | 0.804 |
| (1 0 −1) | 168 | 261.3 | no | 25 Sn–O, 4 Co–O | 2.59 | 1.679 | 0.899 | 0.843 |
| (101) | 84 | 128.7 | no | 1 S–Sn, 8 Sn–O, 2 Co–O | 0.99 | 1.177 | 0.843 | 0.842 |
| (100) | 84 | 126.2 | no | 8 Sn–O, 4 Co–O | 1.24 | 1.276 | 0.851 | 0.849 |
| (012) | 168 | 204.7 | no | 16 Sn–O, 3 S–O, 2 S–Co | 2.97 | 1.594 | 0.941 | 0.876 |
| (010) | 84 | 93.1 | no | 9 Sn–O, 1 S–Co | 1.08 | 1.391 | 0.882 | 0.882 |
| (013) | 84 | 118.7 | no | 1 S–Co, 8 Sn–O | 1.25 | 1.129 | 0.885 | 0.885 |
| (0 1 −2) | 84 | 118.6 | no | 8 Sn–O, 1 S–Co | 1.27 | 1.130 | 0.887 | 0.887 |
| (011) | 84 | 93.1 | no | 1 S–Co, 9 Sn–O | 1.11 | 1.394 | 0.887 | 0.886 |
| (011) | 168 | 186.3 | no | 18 Sn–O, 2 S–Co | 1.21 | 1.405 | 0.888 | 0.885 |
| (011) | 84 | 93.1 | no | 9 Sn–O, 1 S–Co | 1.21 | 1.405 | 0.888 | 0.885 |
| (0 1 −2) | 84 | 118.6 | no | 9 Sn–O, 2 Co–O | 1.30 | 1.335 | 0.888 | 0.888 |
| (013) | 84 | 118.7 | no | 9 Sn–O, 2 Co–O | 1.30 | 1.334 | 0.890 | 0.890 |
| (010) | 84 | 93.1 | no | 8 Sn–O, 1 S–O, 1 S–Co | 1.12 | 1.553 | 0.892 | 0.871 |
| (0 1 −2) | 168 | 237.2 | no | 19 Sn–O, 4 Co–O | 1.49 | 1.427 | 0.925 | 0.897 |
| (021) | 126 | 183.8 | no | 16 Sn–O, 2 S–Co | 1.17 | 1.450 | 0.929 | 0.928 |
| (0 1 −1) | 168 | 204.6 | no | 3 S–O, 16 Sn–O, 2 S–Co | 2.10 | 1.596 | 0.934 | 0.927 |
| (012) | 168 | 204.7 | no | 16 Sn–O, 3 S–O, 2 S–Co | 1.64 | 1.597 | 0.950 | 0.948 |
| (1 0 −1) | 84 | 130.7 | no | 8 Sn–O, 1 S–Sn, 2 Co–O | 0.99 | 1.161 | 0.951 | 0.944 |
| (021) | 126 | 183.8 | no | 18 Sn–O, 2 S–Co | 1.35 | 1.419 | 0.956 | 0.955 |
| (021) | 126 | 183.8 | no | 17 Sn–O, 2 Co–O, 1 S–Co | 2.50 | 1.497 | 0.958 | 0.954 |
| (013) | 168 | 237.4 | no | 19 Sn–O, 4 Co–O | 1.50 | 1.427 | 0.959 | 0.938 |
| (0 1 −1) | 168 | 204.6 | no | 3 S–O, 16 Sn–O, 2 S–Co | 1.72 | 1.599 | 0.968 | 0.967 |
| (1 0 −1) | 84 | 130.7 | no | 8 Sn–O, 1 S–O, 2 S–Co, 2 Co–O | 1.65 | 1.581 | 0.978 | 0.978 |
| (0 1 −2) | 168 | 237.2 | no | 19 Sn–O, 4 Co–O | 1.30 | 1.427 | 0.979 | 0.979 |
| (0 1 −1) | 84 | 102.3 | no | 1 S–O, 9 Sn–O, 1 S–Co | 1.50 | 1.675 | 0.989 | 0.989 |
| (013) | 168 | 237.4 | no | 19 Sn–O, 4 Co–O | 1.30 | 1.426 | 0.992 | 0.965 |
| (1 0 −1) | 84 | 130.7 | no | 1 S–Sn, 2 Co–O, 8 Sn–O | 0.97 | 1.286 | 0.997 | 0.997 |
| (010) | 84 | 93.1 | no | 1 S–Co, 1 S–Sn, 9 Sn–O | 1.40 | 1.518 | 0.999 | 0.998 |
| (010) | 84 | 93.1 | no | 9 Sn–O, 2 Co–O | 2.47 | 1.509 | 1.010 | 1.010 |
| (100) | 84 | 126.2 | no | 1 S–O, 7 Sn–O, 4 Co–O | 1.78 | 1.460 | 1.035 | 1.030 |
| (101) | 84 | 128.7 | no | 8 Sn–O, 1 S–Sn, 2 Co–O | 1.00 | 1.348 | 1.042 | 1.042 |
| (012) | 84 | 102.4 | no | 2 Co–O, 9 Sn–O | 2.18 | 1.384 | 1.054 | 1.054 |
| (013) | 84 | 118.7 | no | 10 Sn–O, 2 Co–O | 1.02 | 1.518 | 1.092 | 1.092 |
| (0 1 −2) | 84 | 118.6 | no | 10 Sn–O, 2 Co–O | 1.03 | 1.519 | 1.093 | 1.093 |
| (101) | 84 | 128.7 | no | 8 Sn–O, 2 S–Co, 2 Co–O, 1 S–O | 2.25 | 1.666 | 1.101 | 1.101 |
| (0 1 −1) | 84 | 102.3 | no | 8 Sn–O, 1 S–Co | 1.06 | 1.306 | 1.109 | 1.109 |
| (101) | 84 | 128.7 | no | 8 Sn–O, 1 S–O, 4 Co–O | 1.29 | 1.691 | 1.116 | 1.116 |
| (012) | 84 | 102.4 | no | 1 S–Co, 8 Sn–O | 1.04 | 1.309 | 1.120 | 1.119 |

A face's best cut is its lowest, though a tie within 5% goes to one with like sides, and then to the one with fewest atoms. The whole ranking took 36 minutes on a machine with 16 CPU cores.

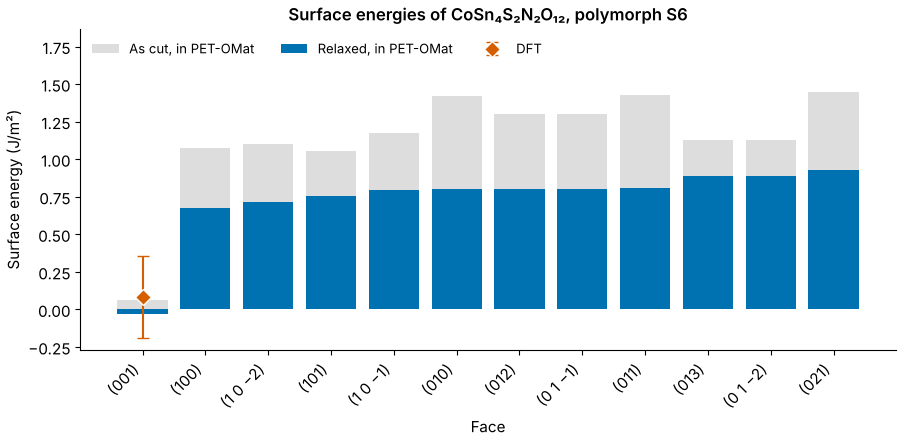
The energy of each face's best cut, before and after relaxing in PET-OMat, and in DFT for the faces that were run there, with their numerical errors where those are larger than the markers.

### Slabs in DFT

The face (001) is calculated in r²SCAN+rVV10+U, in VASP with a 600 eV cutoff. Each run starts from PET-OMat's slab. After each DFT point, the next geometry is the least of PET-OMat's energy with its slope corrected to DFT's forces, within 0.2 Å.

#### The (001) face

The slab has 42 atoms in 1 repeat of the crystal, and as cut is 17.7 Å thick between its outermost atoms, with 14.3 Å of vacuum. Its surface cell is 4.677 by 6.416 Å at 90.0°, with an area of 30.01 Å², and its k-mesh is 5×4×1. The cut breaks no bond of the crystal's first shells. Its two sides differ, so a dipole correction is applied, and the energy is the mean of the two. The 16 atoms nearest the middle are held.

The crystal itself is calculated first, in a cell with the same surface vectors and a 5×4×2 mesh, so that errors of the mesh cancel. VASP printed:

```
  FREE ENERGIE OF THE ION-ELECTRON SYSTEM (eV)
  ---------------------------------------------------
  free  energy   TOTEN  =      -485.01919629 eV

  energy  without entropy=     -485.01919629  energy(sigma->0) =     -485.01919629

 POSITION                                       TOTAL-FORCE (eV/Angst)
 -----------------------------------------------------------------------------------
      1.01093      2.35955      2.56886        -0.002312     -0.006887     -0.023777
      0.12777      2.31806      1.91892         0.000315      0.005609      0.032245
      2.37979      5.02595      0.96793         0.001237      0.002282      0.004567
      2.38089      6.12342      0.98408         0.001364     -0.008756      0.000341
      2.32757      5.52021     14.19080        -0.009722     -0.000509     -0.005870
      4.59941      3.91185     13.58286        -0.006864      0.000878      0.001922
      2.68963      3.90417     11.81819         0.009782      0.000614      0.002344
      2.33087      5.51934      9.52537        -0.004690      0.000170      0.020122
      2.58990      3.98789      7.15530         0.170449      0.026174      0.221950
      4.69465      3.93225      8.68584         0.008941     -0.003551      0.007103
      2.96583      6.71811      4.33751         0.134855     -0.120167     -0.065111
      2.58993      7.05120      7.15585         0.166954     -0.025372      0.214409
      0.67250      4.28791     18.67441         0.005178      0.000024      0.007541
      2.81548      3.55499     16.56456         0.000811     -0.002730     -0.004899
      4.59963      7.12801     13.58268        -0.007092     -0.000066      0.001908
      5.20086      5.52097     16.04103        -0.001264     -0.000491      0.004256
      2.68971      7.13533     11.81815         0.010176      0.000148      0.002268
      5.02351      5.51948     11.14937        -0.000683      0.001069      0.006450
      5.01650      2.31158     11.14878        -0.001943      0.000951      0.005274
      2.32694      2.31157      9.41709        -0.001370      0.000052      0.022267
      0.15973      5.52282      3.33049         0.035996      0.001491      0.025481
      4.69486      7.10645      8.68566         0.010343      0.003879      0.009321
      2.96760      4.32364      4.33800         0.130688      0.122000     -0.068374
      4.66730      5.52080      5.73387         0.051507     -0.000978     -0.006118
      0.67077      6.74965     18.68359         0.005147     -0.003917      0.001460
      2.81499      7.48663     16.56517         0.001696      0.001270     -0.005566
      2.17301      2.31255     14.18661        -0.004805     -0.000581     -0.005977
      4.87451      8.72815     15.97309         0.009059      0.000796     -0.004609
      4.79954      2.31228      5.61223        -0.340825     -0.006714      0.047957
      4.62745      5.51906     18.47194        -0.001253      0.002112      0.010061
      3.81976      5.52130      4.32824        -0.070334     -0.000312     -0.083945
      3.55631      8.72850     17.01356        -0.008873     -0.000479      0.014775
      1.49614      6.99922      5.61785        -0.128502     -0.119810     -0.123567
      1.49613      4.03999      5.61785        -0.117480      0.128841     -0.139612
      3.66425      5.51982     12.66906        -0.000558      0.000386     -0.017060
      1.32700      3.90330     10.28813         0.007935      0.000548     -0.030952
      3.61409      5.51935      7.96870        -0.051125     -0.004774      0.027257
      1.31894      3.95867     15.09408         0.003155      0.008703     -0.012909
      3.64159      2.31195     12.70459        -0.000876      0.000282     -0.021758
      1.32718      7.13550     10.28793         0.007868      0.001115     -0.027921
      3.64013      2.31149      7.81219        -0.016096      0.005757     -0.029239
      1.31949      7.08235     15.09363         0.003210     -0.009052     -0.014018
 -----------------------------------------------------------------------------------
    total drift:                               -0.018009     -0.005151     -0.117633
```

Its 42 atoms have −485.0192 eV, or −11.54808 eV each, and its largest force is 0.344 eV/Å. Those leftover forces are taken off the slab's, and the work that they do is added back to its energy, so that only the face moves the atoms.

The slab's point 1:

```
       N       E                     dE             d eps       ncg     rms          rms(c)
DAV:   1    -0.484392385184E+03   -0.48439E+03   -0.76494E+00 18400   0.430E+01    0.446E+00
DAV:   2    -0.484463609576E+03   -0.71224E-01   -0.14837E+00 17960   0.126E+01    0.337E+00
DAV:   3    -0.484432309408E+03    0.31300E-01   -0.21709E-01 18864   0.931E+00    0.224E+00
DAV:   4    -0.484426275331E+03    0.60341E-02   -0.88684E-02 18952   0.558E+00    0.136E+00
DAV:   5    -0.484411569968E+03    0.14705E-01   -0.35653E-02 18920   0.455E+00    0.386E-01
DAV:   6    -0.484410099654E+03    0.14703E-02   -0.21030E-02 18920   0.155E+00    0.359E-01
DAV:   7    -0.484409203774E+03    0.89588E-03   -0.26167E-03 18512   0.611E-01    0.305E-01
DAV:   8    -0.484407211306E+03    0.19925E-02   -0.87430E-04 17120   0.768E-01    0.169E-01
DAV:   9    -0.484404460727E+03    0.27506E-02   -0.21791E-03 17336   0.151E+00    0.113E-01
DAV:  10    -0.484404714514E+03   -0.25379E-03   -0.22385E-03 18488   0.405E-01    0.774E-02
DAV:  11    -0.484404034325E+03    0.68019E-03   -0.19472E-04 11096   0.579E-01    0.736E-02
DAV:  12    -0.484403764345E+03    0.26998E-03   -0.13439E-03 15608   0.560E-01    0.736E-02
DAV:  13    -0.484403754690E+03    0.96556E-05   -0.76382E-04 14960   0.330E-01    0.759E-02
DAV:  14    -0.484404057346E+03   -0.30266E-03   -0.42934E-04 12808   0.433E-01    0.387E-02
DAV:  15    -0.484404184413E+03   -0.12707E-03   -0.30143E-04 12504   0.295E-01    0.357E-02
DAV:  16    -0.484404289927E+03   -0.10551E-03   -0.43832E-04 14088   0.199E-01    0.290E-02
DAV:  17    -0.484404385518E+03   -0.95592E-04   -0.55667E-05  9520   0.231E-01    0.205E-02
DAV:  18    -0.484404513969E+03   -0.12845E-03   -0.24512E-04 11544   0.373E-01    0.214E-02
DAV:  19    -0.484404567521E+03   -0.53552E-04   -0.10853E-04 10240   0.190E-01    0.250E-02
DAV:  20    -0.484404601334E+03   -0.33813E-04   -0.10003E-04 10064   0.162E-01    0.203E-02
DAV:  21    -0.484404610887E+03   -0.95531E-05   -0.85920E-05  9440   0.123E-01
   1 F= -.48440461E+03 E0= -.48440461E+03  d E =-.452263E-14  mag=    -0.0000

  FREE ENERGIE OF THE ION-ELECTRON SYSTEM (eV)
  ---------------------------------------------------
  free  energy   TOTEN  =      -484.40461089 eV

  energy  without entropy=     -484.40461089  energy(sigma->0) =     -484.40461089

 dipolmoment           0.000000      0.000000      0.159499 electrons x Angstroem

 POSITION                                       TOTAL-FORCE (eV/Angst)
 -----------------------------------------------------------------------------------
      2.46351      5.05318      6.80918        -0.002327      0.309287      0.130452
      2.48982      6.08747      7.18060        -0.012982     -0.318913     -0.106855
      0.21945      2.34939      7.48564         1.095122      0.058970      2.436457
      0.68556      2.37461      8.49827        -1.080214     -0.062429     -2.414370
      0.10254      5.50985      9.38451        -0.376499      0.001850      0.536438
      2.94180      0.30528     10.48643         0.693697     -0.671355     -0.411913
      2.94238      4.30473     10.49435         0.690580      0.702867     -0.442601
      0.03359      5.51865     11.85461        -0.415395      0.023298     -0.765741
      2.58990      3.98789     13.32738         0.047039      0.042548     -0.061359
      2.58952      0.63545     13.32793         0.042158     -0.040874     -0.081806
      0.01757      0.69069     14.85774         0.017151      0.012842      0.024957
      0.01778      3.93225     14.85791         0.018127     -0.014487      0.022704
      2.32694      2.31157     15.58917        -0.014732     -0.000435      0.050594
      2.33087      5.51934     15.69745        -0.007196      0.000708      0.049386
      0.33963      2.31158     17.32086        -0.013734      0.001429      0.007384
      0.34663      5.51948     17.32145        -0.010668      0.000247      0.003840
      2.68930      0.71958     17.99023         0.076594      0.020253      0.036148
      2.68963      3.90417     17.99027         0.066278     -0.018820      0.042942
      4.62595      0.71260     19.73706        -0.316977     -0.034819      0.036908
      4.62408      3.91150     19.73541        -0.286948      0.027475      0.065900
      2.14925      2.30923     20.34964         0.258921      0.040528     -0.097044
      2.30097      5.52282     20.33407         0.251444     -0.044075     -0.065214
      0.21843      2.31094     22.19594        -0.082700      0.037525     -0.378127
      0.57491      5.51552     22.26147         0.005007     -0.009287     -0.185794
      2.80621      3.55219     22.72135         0.069925      0.126489     -0.096382
      2.80367      1.06489     22.72295         0.264957      0.269062      0.007722
      0.59881      4.30184     25.30166        -0.992758      0.674688     -1.169889
      0.72798      0.26591     25.27261         0.311861      1.707787     -0.189080
      3.79822      5.51318     10.42570        -0.019325      0.002692      0.499813
      0.11005      2.31269     11.77248        -0.288391     -0.035122      0.007171
      3.55284      2.31809     23.17187        -0.224705     -0.415526      0.437645
      0.02033      5.55012     24.78705         0.579707     -2.392277      1.259000
      1.49596      0.59251     11.74975        -0.168776     -0.098320      0.388945
      1.48760      4.03724     11.75493        -0.102938      0.080087      0.384207
      3.64013      2.31149     13.98427        -0.031114      0.004217     -0.105323
      3.61409      5.51935     14.14077        -0.112373     -0.001445     -0.056989
      1.32677      0.71975     16.46000        -0.001487     -0.000235     -0.063326
      1.32700      3.90330     16.46020        -0.003291      0.001625     -0.068914
      3.66425      5.51982     18.84114         0.019715      0.027478     -0.193545
      3.64159      2.31195     18.87667        -0.075241     -0.029253     -0.064845
      1.31385      0.65702     21.25918         0.093462      0.156850      0.305702
      1.31838      3.96521     21.25252         0.039028     -0.143131      0.284805
 -----------------------------------------------------------------------------------
    total drift:                                0.015840      0.001475     -0.143042
```

The slab's point 2:

```
       N       E                     dE             d eps       ncg     rms          rms(c)
DAV:   1    -0.457913792217E+03   -0.45791E+03   -0.85653E+02 13520   0.261E+02    0.135E+01
DAV:   2    -0.484194999943E+03   -0.26281E+02   -0.25764E+02 18072   0.822E+01    0.485E+00
DAV:   3    -0.484985899349E+03   -0.79090E+00   -0.10540E+01 17816   0.194E+01    0.429E+00
DAV:   4    -0.484900025250E+03    0.85874E-01   -0.84198E-01 18648   0.675E+00    0.346E+00
DAV:   5    -0.484693524800E+03    0.20650E+00   -0.74480E-01 18352   0.660E+00    0.145E+00
DAV:   6    -0.484695023422E+03   -0.14986E-02   -0.19096E-01 18488   0.226E+00    0.118E+00
DAV:   7    -0.484680357908E+03    0.14666E-01   -0.61655E-02 18800   0.188E+00    0.530E-01
DAV:   8    -0.484679874777E+03    0.48313E-03   -0.11882E-02 18656   0.735E-01    0.373E-01
DAV:   9    -0.484677307333E+03    0.25674E-02   -0.22001E-03 18736   0.545E-01    0.205E-01
DAV:  10    -0.484675430085E+03    0.18772E-02   -0.13579E-03 18320   0.505E-01    0.966E-02
DAV:  11    -0.484674379252E+03    0.10508E-02   -0.10589E-03 15400   0.450E-01    0.634E-02
DAV:  12    -0.484673288688E+03    0.10906E-02   -0.47367E-04 13440   0.610E-01    0.422E-02
DAV:  13    -0.484672053470E+03    0.12352E-02   -0.14742E-03 13616   0.113E+00    0.474E-02
DAV:  14    -0.484672130040E+03   -0.76570E-04   -0.17683E-03 15992   0.475E-01    0.503E-02
DAV:  15    -0.484672207887E+03   -0.77848E-04   -0.23235E-04 11536   0.549E-01    0.332E-02
DAV:  16    -0.484672580976E+03   -0.37309E-03   -0.75725E-04 15312   0.400E-01    0.196E-02
DAV:  17    -0.484672875921E+03   -0.29494E-03   -0.39034E-04 16064   0.140E-01    0.205E-02
DAV:  18    -0.484673131037E+03   -0.25512E-03   -0.18292E-05  8976   0.854E-02    0.168E-02
DAV:  19    -0.484673887573E+03   -0.75654E-03   -0.15733E-04 12800   0.200E-01    0.135E-02
DAV:  20    -0.484674147306E+03   -0.25973E-03   -0.27686E-05  9112   0.203E-01    0.129E-02
DAV:  21    -0.484674546918E+03   -0.39961E-03   -0.38157E-05 10040   0.480E-01    0.997E-03
DAV:  22    -0.484674675779E+03   -0.12886E-03   -0.77119E-05 11024   0.312E-01    0.806E-03
DAV:  23    -0.484674757718E+03   -0.81939E-04   -0.37395E-05  9104   0.195E-01    0.685E-03
DAV:  24    -0.484674795971E+03   -0.38253E-04   -0.48222E-05  9392   0.112E-01    0.624E-03
DAV:  25    -0.484674809308E+03   -0.13338E-04   -0.18049E-05  7600   0.683E-02    0.589E-03
DAV:  26    -0.484674810914E+03   -0.16059E-05   -0.89385E-06  7128   0.504E-02
   1 F= -.48467481E+03 E0= -.48467481E+03  d E =-.752475E-92  mag=     0.0000

  FREE ENERGIE OF THE ION-ELECTRON SYSTEM (eV)
  ---------------------------------------------------
  free  energy   TOTEN  =      -484.67481091 eV

  energy  without entropy=     -484.67481091  energy(sigma->0) =     -484.67481091

 dipolmoment           0.000000      0.000000     -0.121426 electrons x Angstroem
```

The slab's point 3, which is its lowest:

```
       N       E                     dE             d eps       ncg     rms          rms(c)
DAV:   1    -0.430809264738E+03   -0.43081E+03   -0.16568E+03 10960   0.182E+02    0.145E+01
DAV:   2    -0.482943014291E+03   -0.52134E+02   -0.50456E+02 17760   0.127E+02    0.721E+00
DAV:   3    -0.485163473939E+03   -0.22205E+01   -0.24997E+01 18144   0.260E+01    0.654E+00
DAV:   4    -0.485127424373E+03    0.36050E-01   -0.18811E+00 18648   0.801E+00    0.553E+00
DAV:   5    -0.484703003234E+03    0.42442E+00   -0.10779E+00 18120   0.652E+00    0.178E+00
DAV:   6    -0.484733022148E+03   -0.30019E-01   -0.33567E-01 18560   0.225E+00    0.160E+00
DAV:   7    -0.484704268667E+03    0.28753E-01   -0.72923E-02 18112   0.173E+00    0.778E-01
DAV:   8    -0.484708092518E+03   -0.38239E-02   -0.13143E-02 16944   0.748E-01    0.685E-01
DAV:   9    -0.484704117247E+03    0.39753E-02   -0.20935E-02 15392   0.114E+00    0.139E-01
DAV:  10    -0.484704439803E+03   -0.32256E-03   -0.61128E-03 16992   0.444E-01    0.933E-02
DAV:  11    -0.484704512868E+03   -0.73066E-04   -0.69627E-04 15216   0.317E-01    0.619E-02
DAV:  12    -0.484704642432E+03   -0.12956E-03   -0.21453E-04 14920   0.274E-01    0.423E-02
DAV:  13    -0.484704940156E+03   -0.29772E-03   -0.30542E-04 13376   0.548E-01    0.229E-02
DAV:  14    -0.484705125901E+03   -0.18575E-03   -0.29410E-04 15000   0.301E-01    0.239E-02
DAV:  15    -0.484705341558E+03   -0.21566E-03   -0.95899E-05 11424   0.270E-01    0.183E-02
DAV:  16    -0.484705630683E+03   -0.28913E-03   -0.23727E-04 13560   0.411E-01    0.139E-02
DAV:  17    -0.484705735792E+03   -0.10511E-03   -0.21682E-04 13512   0.160E-01    0.131E-02
DAV:  18    -0.484705779777E+03   -0.43985E-04   -0.62815E-05 10192   0.763E-02    0.137E-02
DAV:  19    -0.484705785865E+03   -0.60880E-05   -0.93229E-06  7568   0.457E-02
   1 F= -.48470579E+03 E0= -.48470579E+03  d E =-.498933E-25  mag=    -0.0000

  FREE ENERGIE OF THE ION-ELECTRON SYSTEM (eV)
  ---------------------------------------------------
  free  energy   TOTEN  =      -484.70578586 eV

  energy  without entropy=     -484.70578586  energy(sigma->0) =     -484.70578586

 dipolmoment           0.000000      0.000000     -0.006094 electrons x Angstroem

 POSITION                                       TOTAL-FORCE (eV/Angst)
 -----------------------------------------------------------------------------------
      2.64477      5.06874      7.08649         0.003611      0.018114      0.012495
      2.29151      6.09593      6.93123        -0.007268     -0.024187      0.013387
      0.07041      2.19455      7.70025        -0.758178     -0.315986     -0.683988
      0.84002      2.52607      8.39814         0.743897      0.300611      0.756943
      0.16660      5.54149      9.50012         0.033388      0.002204      0.012181
      2.96391      0.30500     10.50777         0.127726     -0.137984     -0.052136
      2.97486      4.32539     10.49567         0.131386      0.147283     -0.043578
      4.66828      5.51840     11.90085         0.048842      0.000497      0.021321
      2.58990      3.98789     13.32738         0.155694      0.017066      0.177042
      2.58952      0.63545     13.32793         0.163769     -0.017503      0.192191
      0.01757      0.69069     14.85774         0.015963      0.012856      0.015519
      0.01778      3.93225     14.85791         0.012146     -0.012569      0.017460
      2.32694      2.31157     15.58917        -0.010031      0.000935      0.031379
      2.33087      5.51934     15.69745        -0.011041     -0.000778      0.031229
      0.33963      2.31158     17.32086        -0.010755      0.001463      0.034179
      0.34663      5.51948     17.32145        -0.004282      0.002295      0.019640
      2.68930      0.71958     17.99023         0.024137      0.015324      0.006041
      2.68963      3.90417     17.99027         0.027126     -0.012307      0.006029
      4.59239      0.71089     19.76938        -0.012773      0.009580     -0.050632
      4.59337      3.91462     19.76939        -0.015010     -0.006310     -0.046502
      2.16861      2.31532     20.36650         0.062630     -0.006373     -0.055463
      2.32301      5.52193     20.36197         0.011725      0.001916     -0.060462
      0.20460      2.31424     22.15899         0.001269     -0.007975     -0.016487
      0.56547      5.52642     22.26098        -0.011211      0.000231     -0.035956
      2.82684      3.56189     22.75029        -0.028636     -0.026747     -0.049294
      2.81707      1.07638     22.75960        -0.000628      0.019037     -0.023538
      0.76326      4.29405     25.01348         0.008269      0.034502     -0.060954
      0.57550      0.33422     25.12000         0.048583     -0.059676     -0.114606
      3.82302      5.52647     10.49321        -0.089739     -0.008535     -0.105514
      0.12674      2.31291     11.77512        -0.330553     -0.012887      0.019537
      3.56339      2.31819     23.19929        -0.024650      0.005228      0.060167
      4.65665      5.48162     24.78705        -0.056519      0.012830      0.047084
      1.49205      0.57655     11.78731        -0.105341     -0.111511     -0.105382
      1.50465      4.03820     11.77852        -0.112938      0.141221     -0.125978
      3.64013      2.31149     13.98427         0.004707      0.000305     -0.128162
      3.61409      5.51935     14.14077        -0.054660      0.000566     -0.025047
      1.32677      0.71975     16.46000         0.018424     -0.001659     -0.043211
      1.32700      3.90330     16.46020         0.016574      0.002943     -0.044720
      3.66425      5.51982     18.84114        -0.011617      0.004330      0.096648
      3.64159      2.31195     18.87667        -0.008384      0.011252      0.158518
      1.32340      0.66756     21.27550        -0.000032     -0.020047      0.062593
      1.32155      3.96406     21.27780         0.004380      0.020446      0.080023
 -----------------------------------------------------------------------------------
    total drift:                               -0.022817      0.003185      0.125016

 magnetization (x)

# of ion       s       p       d       f       tot
--------------------------------------------------
    1        0.000   0.000  -0.000   0.000   0.000
    2        0.000  -0.000   0.000   0.000  -0.000
    3        0.000  -0.000   0.000   0.000  -0.000
    4        0.000   0.000   0.000   0.000   0.000
    5       -0.000  -0.001  -0.000   0.000  -0.001
    6       -0.004  -0.017  -0.002   0.000  -0.023
    7        0.004   0.016   0.002   0.000   0.022
    8        0.000  -0.001  -0.000   0.000  -0.001
    9        0.006   0.043   0.002   0.000   0.051
   10       -0.006  -0.042  -0.002   0.000  -0.050
   11       -0.001  -0.005  -0.000   0.000  -0.005
   12        0.001   0.004   0.000   0.000   0.005
   13        0.000  -0.000  -0.000   0.000  -0.000
   14        0.000   0.000   0.000   0.000   0.000
   15        0.000  -0.000  -0.000   0.000  -0.000
   16        0.000   0.000  -0.000   0.000   0.000
   17        0.000   0.000   0.000   0.000   0.000
   18       -0.000  -0.000  -0.000   0.000  -0.000
   19        0.000   0.000   0.000   0.000   0.000
   20       -0.000  -0.000  -0.000   0.000  -0.000
   21        0.000  -0.000   0.000   0.000   0.000
   22        0.000  -0.000   0.000   0.000  -0.000
   23       -0.000  -0.000   0.000   0.000  -0.000
   24        0.000   0.000   0.000   0.000   0.000
   25        0.000   0.000   0.000   0.000   0.000
   26       -0.000  -0.000   0.000   0.000  -0.000
   27        0.000   0.000  -0.000   0.000   0.000
   28       -0.000   0.000   0.000   0.000   0.000
   29       -0.000  -0.000   0.000   0.000  -0.000
   30       -0.000  -0.000   0.000   0.000  -0.000
   31       -0.000   0.000   0.000   0.000   0.000
   32        0.000  -0.000   0.000   0.000  -0.000
   33       -0.012  -0.031  -2.562   0.000  -2.605
   34        0.013   0.030   2.563  -0.000   2.606
   35        0.000   0.000  -0.000  -0.000   0.000
   36       -0.000   0.000   0.000   0.000   0.000
   37       -0.000  -0.000  -0.000   0.000  -0.001
   38        0.000   0.000   0.000  -0.000   0.001
   39        0.000  -0.000  -0.000   0.000  -0.000
   40        0.000  -0.000  -0.000   0.000   0.000
   41        0.000   0.000   0.000   0.000   0.000
   42       -0.000  -0.000  -0.000   0.000  -0.000
--------------------------------------------------
tot          0.000  -0.002   0.001  -0.000  -0.000
```

The whole job in r²SCAN+rVV10+U, with the crystal's run, took 342 minutes on a machine with 16 CPU cores. For each point the relaxation's driver returned the following. Its force is the largest on a free atom, after the crystal's are taken off.

| Point | Energy (eV) | Work added back (eV) | Largest force (eV/Å) | Surface energy (J/m²) | Expected further fall (J/m²) | Electronic cycles |
| --- | --- | --- | --- | --- | --- | --- |
| 1 | −484.4046 | 0.0115 | 2.763 | 0.1672 | 0.1181 | 21 |
| 2 | −484.6748 | 0.0022 | 1.170 | 0.0925 | 0.2436 | 26 |
| 3 | −484.7058 | 0.0013 | 1.111 | 0.0840 | 0.2749 | 19 |

At the lowest point, γ = (E_slab + W − N e_crystal)/2A = (−484.7058 + (0.0013) − 42 × (−11.54808))/(2 × 30.01) = 0.00524 eV/Å², or 0.084 J/m². PET-OMat gave −0.030. The largest force on a held atom is 0.25 eV/Å. The relaxation was stopped before it finished, and a further step is expected to gain 0.275 J/m², so this is an upper bound.

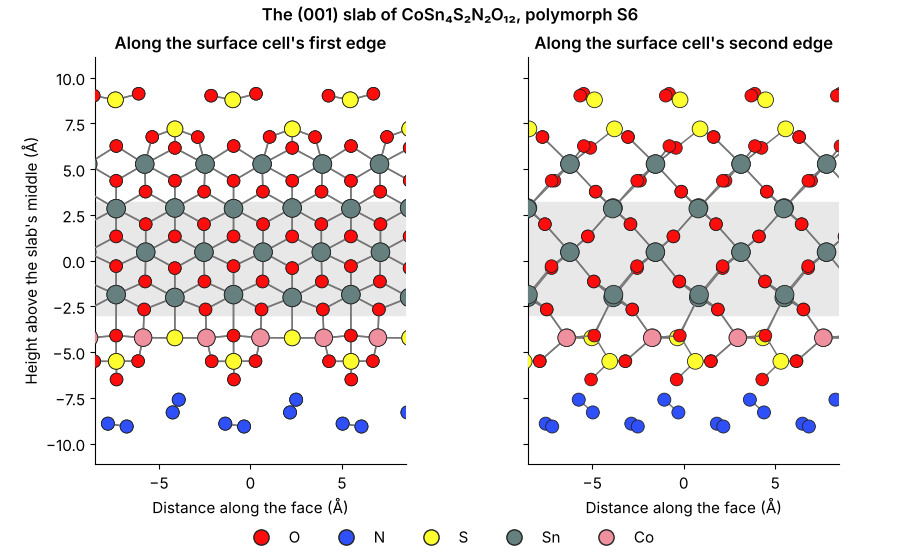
The (001) slab at its lowest point in DFT, seen edge on from two directions, with vacuum above and below. The grey band spans the atoms that were held where the crystal has them.

To test the mesh, the first point is run again on 7×5×1, with the crystal on 7×5×2. The crystal's energy and then the slab's:

```
  FREE ENERGIE OF THE ION-ELECTRON SYSTEM (eV)
  ---------------------------------------------------
  free  energy   TOTEN  =      -485.01871060 eV

  energy  without entropy=     -485.01871060  energy(sigma->0) =     -485.01871060

  FREE ENERGIE OF THE ION-ELECTRON SYSTEM (eV)
  ---------------------------------------------------
  free  energy   TOTEN  =      -484.40462125 eV

  energy  without entropy=     -484.40462125  energy(sigma->0) =     -484.40462125
```

With 0.0151 eV of work added back, they give 0.1680 J/m² against 0.1672, a change of +0.0008.

Once relaxed it has O and S outermost on top and N below. The atom that moved most is N 4, by 0.42 Å. The atoms are numbered in the order of VASP's output. In the table x and y lie in the face and z is the height above the slab's middle, all in Å. The move is from the atom's place in the crystal, and a positive outward move is away from the middle. Neighbours are counted out to the bonds' cutoffs.

| Atom | x | y | z | Move | Outward | Neighbours in the crystal, as cut and relaxed |
| --- | --- | --- | --- | --- | --- | --- |
| N 1 | 2.645 | 5.069 | −8.911 | 0.274 | +0.054 | 1, 1, 1 |
| N 2 | 2.292 | 6.096 | −9.067 | 0.244 | +0.225 | 1, 1, 1 |
| N 3 | 0.070 | 2.195 | −8.298 | 0.414 | +0.391 | 1, 1, 1 |
| N 4 | 0.840 | 2.526 | −7.600 | 0.418 | +0.343 | 1, 1, 1 |
| O 5 | 0.167 | 5.541 | −6.498 | 0.020 | +0.002 | 1, 1, 1 |
| O 6 | 2.964 | 0.305 | −5.490 | 0.004 | +0.002 | 2, 2, 2 |
| O 7 | 2.975 | 4.325 | −5.502 | 0.016 | +0.014 | 2, 2, 2 |
| O 8 | 4.668 | 5.518 | −4.097 | 0.006 | +0.005 | 4, 4, 4 |
| O 9 | 2.590 | 3.988 | −2.670 | held |  | 3, 3, 3 |
| O 10 | 2.590 | 0.635 | −2.670 | held |  | 3, 3, 3 |
| O 11 | 0.018 | 0.691 | −1.140 | held |  | 3, 3, 3 |
| O 12 | 0.018 | 3.932 | −1.140 | held |  | 3, 3, 3 |
| O 13 | 2.327 | 2.312 | −0.409 | held |  | 3, 3, 3 |
| O 14 | 2.331 | 5.519 | −0.300 | held |  | 3, 3, 3 |
| O 15 | 0.340 | 2.312 | 1.323 | held |  | 3, 3, 3 |
| O 16 | 0.347 | 5.519 | 1.324 | held |  | 3, 3, 3 |
| O 17 | 2.689 | 0.720 | 1.992 | held |  | 3, 3, 3 |
| O 18 | 2.690 | 3.904 | 1.992 | held |  | 3, 3, 3 |
| O 19 | 4.592 | 0.711 | 3.772 | 0.016 | +0.015 | 3, 3, 3 |
| O 20 | 4.593 | 3.915 | 3.772 | 0.016 | +0.014 | 3, 3, 3 |
| O 21 | 2.169 | 2.315 | 4.369 | 0.009 | +0.008 | 3, 3, 3 |
| O 22 | 2.323 | 5.522 | 4.364 | 0.005 | −0.001 | 3, 3, 3 |
| O 23 | 0.205 | 2.314 | 6.161 | 0.016 | +0.014 | 3, 3, 3 |
| O 24 | 0.565 | 5.526 | 6.263 | 0.064 | +0.048 | 2, 2, 2 |
| O 25 | 2.827 | 3.562 | 6.752 | 0.019 | +0.014 | 2, 2, 2 |
| O 26 | 2.817 | 1.076 | 6.762 | 0.023 | +0.022 | 2, 2, 2 |
| O 27 | 0.763 | 4.294 | 9.016 | 0.190 | +0.167 | 1, 1, 1 |
| O 28 | 0.576 | 0.334 | 9.122 | 0.281 | +0.264 | 1, 1, 1 |
| S 29 | 3.823 | 5.526 | −5.505 | 0.009 | +0.007 | 4, 4, 4 |
| S 30 | 0.127 | 2.313 | −4.223 | 0.010 | +0.009 | 3, 3, 3 |
| S 31 | 3.563 | 2.318 | 7.201 | 0.016 | +0.014 | 3, 3, 3 |
| S 32 | 4.657 | 5.482 | 8.789 | 0.151 | +0.143 | 2, 2, 2 |
| Co 33 | 1.492 | 0.577 | −4.211 | 0.008 | +0.003 | 4, 4, 4 |
| Co 34 | 1.505 | 4.038 | −4.219 | 0.014 | +0.011 | 4, 4, 4 |
| Sn 35 | 3.640 | 2.311 | −2.014 | held |  | 6, 6, 6 |
| Sn 36 | 3.614 | 5.519 | −1.857 | held |  | 6, 6, 6 |
| Sn 37 | 1.327 | 0.720 | 0.462 | held |  | 6, 6, 6 |
| Sn 38 | 1.327 | 3.903 | 0.462 | held |  | 6, 6, 6 |
| Sn 39 | 3.664 | 5.520 | 2.843 | held |  | 6, 6, 6 |
| Sn 40 | 3.642 | 2.312 | 2.879 | held |  | 6, 6, 6 |
| Sn 41 | 1.323 | 0.668 | 5.278 | 0.011 | +0.010 | 6, 6, 6 |
| Sn 42 | 1.322 | 3.964 | 5.280 | 0.013 | +0.012 | 6, 6, 6 |

These are the cut slab's bonds that have an atom within 2 Å of the outermost ones, with the same pairs of atoms after relaxing.

| Bond | Count | Mean and range as cut (Å) | Relaxed (Å) |
| --- | --- | --- | --- |
| N–N | 2 | 1.097 (1.10) | 1.094 (1.09 to 1.10) |
| S–O | 5 | 1.518 (1.44 to 1.68) | 1.518 (1.44 to 1.68) |

The surface stress f is the face's pull on the crystal along it. VASP printed these stresses for the slab's lowest point and then for the crystal, where a negative one is tension. x and y are those of the coordinates above, in which the surface cell's edges are (4.677, 0.000) and (0.000, 6.416) Å.

```
  Direction    XX          YY          ZZ          XY          YZ          ZX
  in kB      -0.33342    -2.52977    -3.01101     0.46460     0.25281     0.87968

  Direction    XX          YY          ZZ          XY          YZ          ZX
  in kB      -0.66113    -2.36764    -1.40325     0.02233     0.01204     0.35510
```

With the slab's cell of 960.1 Å³, and the 589.7 Å³ that its atoms fill in the crystal, f = −0.01 (σ_slab V_slab − σ_crystal V_crystal)/2A in N/m. So f_xx = −0.01 × (−0.333 × 960.1 − (−0.661) × 589.7)/(2 × 30.01) = −0.01 N/m, and likewise f_yy = 0.17 and f_xy = −0.07. Its principal values are −0.04 and 0.20 N/m. A positive value means that the face would shrink, and each is the mean of the slab's two sides.

At point 2, one step from the lowest, the slab's stress was:

```
  Direction    XX          YY          ZZ          XY          YZ          ZX
  in kB      -1.77385    -5.32007    -3.94302    -0.18445    -0.53604    -0.70500
```

That step changes a principal value by at most 0.42 N/m.

At the starting geometry the slab's stress on the usual mesh, and then the slab's and the crystal's on the finer mesh, were:

```
  Direction    XX          YY          ZZ          XY          YZ          ZX
  in kB      -4.19629    -2.88352    -9.69622     1.88091     1.28062    -4.15834

  Direction    XX          YY          ZZ          XY          YZ          ZX
  in kB      -4.18534    -2.89461    -9.69915     1.87925     1.27679    -4.16149

  Direction    XX          YY          ZZ          XY          YZ          ZX
  in kB       0.27193    -1.46808    -0.45835     0.00321    -0.00008     0.33370
```

There f_xx, f_yy and f_xy are 0.61, 0.23 and −0.30 N/m on the usual mesh, and 0.70, 0.32 and −0.30 on the finer. The largest change of a principal value is 0.09 N/m.

The error bar of this face's principal stresses, in N/m, is 0.424 for the last step and 0.091 for the mesh, which combine as √(0.424² + 0.091²) = 0.434. It leaves out the thickness and the held atoms.

By Tersoff and Hamann's rule, an STM's current follows the density of the states between the Fermi level and the bias, at the tip. The tip is set to follow the density that those states have on average 2.5 Å above the outermost atom, or 8 times their largest near 5 Å if that is more. From VASP's partial densities the program returned:

| States | Window on the slab's zero (eV) | Levels in it | Density followed (e/Å³) | Lowest and highest tip (Å) | Corrugation (Å) |
| --- | --- | --- | --- | --- | --- |
| empty | 0.17 to 0.68 | 2 | 4.34e−07 | 0.12 and 1.84 | at least 1.72 |

The tip is kept between −2.0 and 5 Å. An image that rests on few levels depends on the k-mesh. A crystal with a gap would have to be doped, or be a thin film on a conductor, to be imaged.

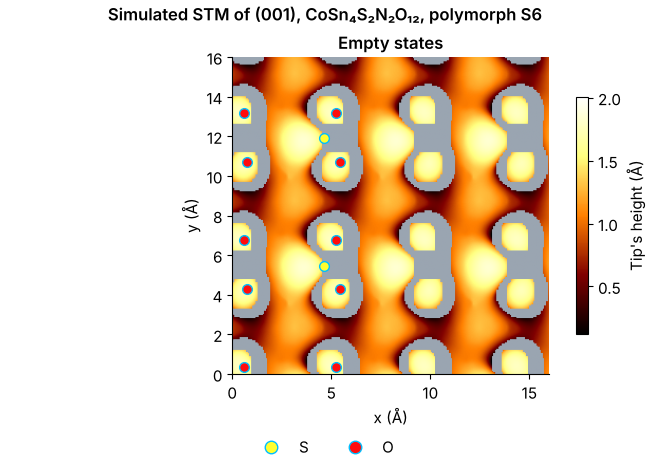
The (001) slab's upper side in a simulated constant-current STM, from its empty states within 0.5 eV of the gap. Heights are from the outermost atom, and the atoms within 1.2 Å of that are marked in the left half. In the grey areas the tip came within 1.5 Å of an atom, or within 0.15 Å of its lowest allowed height, before it reached that current, and gaps of under about 1 Å between such areas are grey too.

### What the slabs give

| Face | DFT (J/m²) | PET-OMat (J/m²) | Ratio | 2γ in DFT (meV/Å²) |
| --- | --- | --- | --- | --- |
| (001) | 0.084 | −0.030 |  | 10.5 |

The errors of (001) in J/m² are 0.275 for further relaxation and 0.001 for the mesh, which combine as √(0.275² + 0.001²) = 0.275. The error bars cover further relaxation and the mesh. They don't cover the thickness, any difference between the slab's and the crystal's filling of the orbitals or the functional's own error.

The least work that parts the crystal along (001) is that of making two faces, 2γ = 0.168 J/m², or less once the slab is fully relaxed. Since that cut breaks no bond of the first shells, it is also the energy of peeling thick flakes apart there.

### Result

The one face calculated in r²SCAN+rVV10+U, (001), has 0.08 ± 0.28 J/m², with O and S outermost on top and N below. Its cut breaks no bond of the crystal's first shells. Making two such faces takes at most 2γ = 0.17 J/m², or 10 meV/Å². PET-OMat gives −0.03 for it. The error bars cover further relaxation and the mesh. They don't cover the thickness, any difference between the slab's and the crystal's filling of the orbitals or the functional's own error. In PET-OMat the 12 faces run from −0.03 to 0.93 J/m².

### Limits

The faces are clean, in vacuum and at 0 K, and have the crystal's own composition. A rearrangement that one shake missed, a reconstruction in a larger cell, another termination or adsorbed molecules could lower them. The relaxation of (001) ended with forces of up to 1.11 eV/Å. Its next step was expected to gain 0.275 J/m², and later ones could gain more. The two sides of (001) differ, so its energy is their mean. In PET-OMat the crystal itself gains by a distortion that fits the cell of (001), (100), (1 0 −2), (101), (1 0 −1), (010), (012), (0 1 −1), (011), (013), (0 1 −2) and (021), enough to make over a tenth of those energies. PET-OMat's γ is far from DFT's, so its ranking, its choice of cuts and the shape are unreliable, and no error bar covers that. No equilibrium shape is given, since a face has under 0.02 J/m² in PET-OMat, which then can't rank them.

